# Simulated properties of Rb3SrCaCdCl9, polymorph S1117

The nominal charges in Rb3SrCaCdCl9 are Rb +1, Sr +2, Ca +2, Cd +2 and Cl -1. A structure search gave the polymorphs and their orderings their names. “The learned potential” is the interatomic potential of that search. These logs supplement a report on the compound, whose other calculations supply the inputs that aren't derived here.

S1117, an ordered state, as relaxed in r²SCAN+rVV10 with no U, in fractional coordinates:
P1; a 10.497, b 10.664, c 17.637, α 107.6, β 106.9, γ 90.1
Rb 0.243 0.139 0.845
Rb 0.515 0.987 0.509
Rb 0.640 0.649 0.836
Rb 0.348 0.825 0.199
Rb 0.455 0.478 0.489
Rb 0.800 0.336 0.189
Rb 0.009 0.981 0.521
Rb 0.669 0.135 0.845
Rb 0.871 0.836 0.209
Rb 0.153 0.703 0.844
Rb 0.312 0.308 0.180
Rb 0.971 0.479 0.493
Sr 0.989 0.481 0.014
Sr 0.990 0.978 0.017
Sr 0.329 0.313 0.674
Sr 0.491 0.485 0.018
Ca 0.829 0.314 0.677
Ca 0.826 0.810 0.675
Ca 0.329 0.808 0.675
Ca 0.661 0.150 0.346
Cd 0.162 0.653 0.349
Cd 0.159 0.152 0.348
Cd 0.495 0.979 0.017
Cd 0.659 0.653 0.349
Cl 0.550 0.215 0.011
Cl 0.444 0.898 0.846
Cl 0.086 0.262 0.703
Cl 0.470 0.384 0.847
Cl 0.089 0.873 0.697
Cl 0.774 0.062 0.678
Cl 0.843 0.408 0.841
Cl 0.232 0.385 0.998
Cl 0.279 0.576 0.692
Cl 0.242 0.024 0.993
Cl 0.531 0.550 0.193
Cl 0.076 0.729 0.015
Cl 0.887 0.561 0.673
Cl 0.794 0.211 0.510
Cl 0.425 0.685 0.378
Cl 0.780 0.748 0.508
Cl 0.420 0.154 0.375
Cl 0.164 0.395 0.333
Cl 0.203 0.707 0.508
Cl 0.567 0.742 0.655
Cl 0.667 0.891 0.335
Cl 0.566 0.345 0.636
Cl 0.869 0.879 0.841
Cl 0.378 0.048 0.667
Cl 0.159 0.911 0.368
Cl 0.128 0.592 0.192
Cl 0.737 0.914 0.033
Cl 0.126 0.047 0.192
Cl 0.764 0.562 0.064
Cl 0.425 0.739 0.009
Cl 0.535 0.080 0.180
Cl 0.897 0.155 0.315
Cl 0.924 0.237 0.032
Cl 0.899 0.630 0.327
Cl 0.184 0.251 0.503
Cl 0.652 0.410 0.359
Rb has 8 to 10 Cl at 3.18–3.97 Å; Sr has 6 Cl at 2.78–2.92 Å; Ca has 6 Cl at 2.65–2.76 Å; Cd has 6 Cl at 2.55–2.76 Å.
By those neighbours, the Rb polyhedra share corners, edges and faces with one another and form a three-dimensional network; the Sr polyhedra share corners with one another and form sheets; the Ca polyhedra share corners with one another and form sheets; the Cd polyhedra share corners with one another and form isolated groups and sheets. All the bonds between cations and anions together form a three-dimensional network.

A calculation below may use another cell or other axes, or relax the structure again.

## Thermal expansion and heat capacity of polymorph S1117

The phonons here are calculated in the learned interatomic potential that was used for the structure search.

A harmonic crystal doesn't expand. A real one does because its frequencies change with strain, so that straining it can lower the phonons' free energy at the cost of some elastic energy. Two routes are taken. The first expands to first order about the static structure, which gives every direction. The second finds the least of the free energy over several volumes, which also gives the bulk modulus against temperature, but it keeps the static shape of the cell at each volume. Neither includes the change of frequency that the phonons' own amplitudes bring.

### Polymorph S1117

The structure (P1, 60 atoms) was taken from DFT and relaxed again in the learned potential, since phonons need a structure at rest in the forces that are used. Its volume went from 29.866 to 29.577 Å³ per atom, a change of −1.0%, and the furthest that an atom moved within the cell was 0.067 Å. The conventional cell is then a = 10.465, b = 10.633 and c = 17.566 Å, with α = 107.6°, β = 106.9° and γ = 90.1°.

The force constants come from moving each of the 60 atoms of the primitive cell by ±0.02 Å along three axes, in a supercell of 300 atoms whose shortest repeat is 22.9 Å. On a mesh of 8×8×4 wave vectors, which avoids Γ, the frequencies reach 9.44 THz and average 3.68 THz. The lowest is 0.07 THz, so none on this mesh is imaginary.

The softest interpolated modes were calculated again in supercells that hold their wave vectors, which are given in the conventional cell's reciprocal axes.

| q | Atoms in the supercell | Lowest mode as interpolated (THz) | Calculated directly (THz) |
| --- | --- | --- | --- |
| (0, 0, 1/2) | 120 | 0.13i | 0.20 |

The mesh's modes are spread as follows, per atom of the crystal. Each mode is divided among the elements by their shares of its kinetic energy.

| Frequency (THz) | All | Cl | Ca | Rb | Sr | Cd |
| --- | --- | --- | --- | --- | --- | --- |
| 0.00 to 0.31 | 0.0038 | 0.0017 | 0.0001 | 0.0014 | 0.0002 | 0.0003 |
| 0.31 to 0.63 | 0.0447 | 0.0183 | 0.0007 | 0.0216 | 0.0018 | 0.0022 |
| 0.63 to 0.94 | 0.1065 | 0.0392 | 0.0015 | 0.0558 | 0.0044 | 0.0056 |
| 0.94 to 1.26 | 0.1855 | 0.0640 | 0.0023 | 0.1032 | 0.0078 | 0.0082 |
| 1.26 to 1.57 | 0.2022 | 0.0740 | 0.0024 | 0.1041 | 0.0096 | 0.0121 |
| 1.57 to 1.89 | 0.1910 | 0.0753 | 0.0028 | 0.0850 | 0.0104 | 0.0174 |
| 1.89 to 2.20 | 0.1917 | 0.0922 | 0.0043 | 0.0620 | 0.0120 | 0.0212 |
| 2.20 to 2.52 | 0.1857 | 0.1089 | 0.0042 | 0.0413 | 0.0120 | 0.0193 |
| 2.52 to 2.83 | 0.1785 | 0.1144 | 0.0042 | 0.0314 | 0.0111 | 0.0175 |
| 2.83 to 3.15 | 0.2164 | 0.1463 | 0.0053 | 0.0304 | 0.0136 | 0.0208 |
| 3.15 to 3.46 | 0.1888 | 0.1336 | 0.0059 | 0.0228 | 0.0129 | 0.0137 |
| 3.46 to 3.78 | 0.1559 | 0.1162 | 0.0054 | 0.0153 | 0.0097 | 0.0092 |
| 3.78 to 4.09 | 0.1573 | 0.1203 | 0.0054 | 0.0127 | 0.0094 | 0.0094 |
| 4.09 to 4.41 | 0.1087 | 0.0809 | 0.0047 | 0.0057 | 0.0085 | 0.0088 |
| 4.41 to 4.72 | 0.0776 | 0.0536 | 0.0064 | 0.0033 | 0.0083 | 0.0059 |
| 4.72 to 5.04 | 0.0689 | 0.0416 | 0.0078 | 0.0014 | 0.0116 | 0.0066 |
| 5.04 to 5.35 | 0.0518 | 0.0344 | 0.0081 | 0.0005 | 0.0062 | 0.0025 |
| 5.35 to 5.67 | 0.0569 | 0.0328 | 0.0099 | 0.0004 | 0.0104 | 0.0034 |
| 5.67 to 5.98 | 0.0708 | 0.0474 | 0.0118 | 0.0003 | 0.0092 | 0.0022 |
| 5.98 to 6.30 | 0.0585 | 0.0402 | 0.0106 | 0.0002 | 0.0056 | 0.0019 |
| 6.30 to 6.61 | 0.0307 | 0.0228 | 0.0056 | 0.0001 | 0.0012 | 0.0010 |
| 6.61 to 6.93 | 0.0509 | 0.0378 | 0.0083 | 0.0001 | 0.0024 | 0.0023 |
| 6.93 to 7.24 | 0.0579 | 0.0405 | 0.0129 | 0.0001 | 0.0036 | 0.0009 |
| 7.24 to 7.56 | 0.0857 | 0.0616 | 0.0166 | 0.0001 | 0.0053 | 0.0021 |
| 7.56 to 7.87 | 0.0637 | 0.0466 | 0.0102 | 0.0001 | 0.0053 | 0.0014 |
| 7.87 to 8.19 | 0.0697 | 0.0550 | 0.0096 | 0.0002 | 0.0030 | 0.0019 |
| 8.19 to 8.50 | 0.0699 | 0.0522 | 0.0136 | 0.0002 | 0.0026 | 0.0013 |
| 8.50 to 8.82 | 0.0417 | 0.0300 | 0.0098 | 0.0002 | 0.0012 | 0.0005 |
| 8.82 to 9.13 | 0.0193 | 0.0128 | 0.0059 | 0.0001 | 0.0004 | 0.0002 |
| 9.13 to 9.45 | 0.0094 | 0.0052 | 0.0039 | 0.0000 | 0.0001 | 0.0001 |

#### Heat capacity and entropy

With x = hν/kT, a mode adds k·x²eˣ/(eˣ − 1)² to the heat capacity, k[x/(eˣ − 1) − ln(1 − e⁻ˣ)] to the entropy, and hν/2 + kT ln(1 − e⁻ˣ) to the free energy. These are averaged over the mesh, and given per atom. The mean square frequency is 18.57 THz², which corresponds to a Debye temperature of (h/k)·√(5⟨ν²⟩/3) = 267 K.

| T (K) | Free energy (meV) | Energy (meV) | Entropy (k) | Cv (k) | Cv (J/(g K)) |
| --- | --- | --- | --- | --- | --- |
| 0 | 22.83 | 22.83 | 0.0000 | 0.0000 | 0.0000 |
| 30 | 22.43 | 23.64 | 0.4674 | 0.8252 | 0.1262 |
| 40 | 21.91 | 24.50 | 0.7522 | 1.1619 | 0.1777 |
| 50 | 21.14 | 25.63 | 1.0428 | 1.4445 | 0.2209 |
| 75 | 18.13 | 29.33 | 1.7330 | 1.9543 | 0.2988 |
| 100 | 13.73 | 33.91 | 2.3423 | 2.2725 | 0.3475 |
| 125 | 8.10 | 39.04 | 2.8728 | 2.4750 | 0.3785 |
| 150 | 1.40 | 44.53 | 3.3366 | 2.6078 | 0.3988 |
| 200 | −14.71 | 56.13 | 4.1104 | 2.7611 | 0.4222 |
| 250 | −33.81 | 68.22 | 4.7360 | 2.8409 | 0.4344 |
| 300 | −55.37 | 80.57 | 5.2584 | 2.8870 | 0.4415 |
| 350 | −79.02 | 93.07 | 5.7057 | 2.9158 | 0.4459 |
| 400 | −104.46 | 105.68 | 6.0964 | 2.9349 | 0.4488 |
| 450 | −131.49 | 118.36 | 6.4429 | 2.9482 | 0.4508 |
| 500 | −159.93 | 131.08 | 6.7540 | 2.9578 | 0.4523 |
| 600 | −220.53 | 156.63 | 7.2945 | 2.9704 | 0.4542 |
| 700 | −285.41 | 182.26 | 7.7531 | 2.9781 | 0.4554 |
| 800 | −353.98 | 207.95 | 8.1511 | 2.9832 | 0.4562 |
| 900 | −425.76 | 233.67 | 8.5027 | 2.9866 | 0.4567 |
| 1000 | −500.41 | 259.42 | 8.8175 | 2.9891 | 0.4571 |

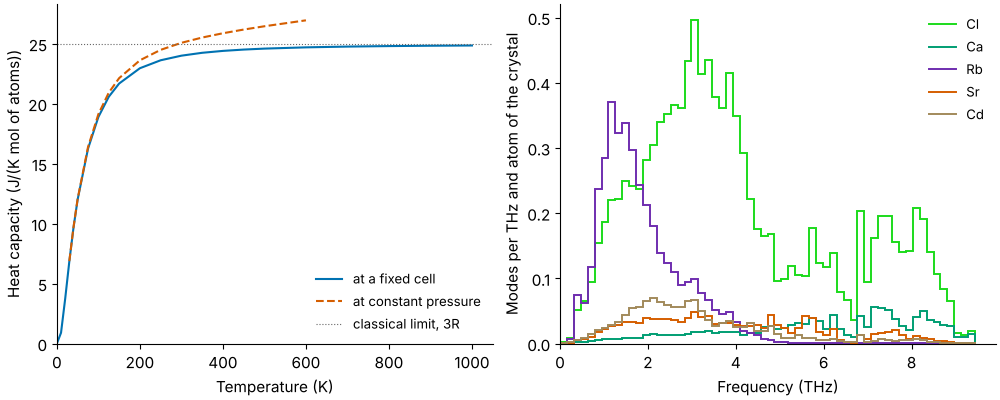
The lattice's heat capacity in S1117 (left), and the density of the phonons from which it comes, divided among the elements by their shares of each mode's kinetic energy (right). The curve at constant pressure ends before the strain from warming passes 1.7% in the mean or 3% in one direction.

#### Stiffness

The cell was strained by ±0.6% in each of the six Voigt directions, with shears as engineering strains, and its atoms were relaxed each time. x, y and z are the Cartesian axes in which the conventional cell's unit vectors are a = (1.000, 0.001, 0.001), b = (−0.002, 1.000, 0.000), c = (−0.291, −0.303, 0.908). Stresses are in GPa, and positive in tension.

| Strain | xx | yy | zz | yz | xz | xy | Energy (meV/atom) | Largest shift (Å) |
| --- | --- | --- | --- | --- | --- | --- | --- | --- |
| +xx | 0.270 | 0.109 | 0.097 | 0.001 | −0.002 | 0.000 | 0.151 | 0.061 |
| −xx | −0.283 | −0.113 | −0.097 | −0.001 | 0.002 | −0.001 | 0.156 | 0.047 |
| +yy | 0.108 | 0.276 | 0.135 | −0.002 | −0.003 | −0.005 | 0.157 | 0.029 |
| −yy | −0.114 | −0.288 | −0.138 | 0.002 | 0.005 | 0.005 | 0.160 | 0.030 |
| +zz | 0.094 | 0.134 | 0.287 | −0.001 | 0.011 | −0.002 | 0.160 | 0.071 |
| −zz | −0.101 | −0.139 | −0.289 | 0.001 | −0.013 | 0.001 | 0.162 | 0.083 |
| +yz | 0.001 | −0.002 | −0.001 | 0.067 | 0.001 | 0.001 | 0.039 | 0.010 |
| −yz | −0.002 | 0.002 | 0.002 | −0.067 | −0.001 | −0.001 | 0.037 | 0.013 |
| +xz | −0.002 | −0.004 | 0.013 | 0.001 | 0.047 | −0.001 | 0.029 | 0.028 |
| −xz | 0.001 | 0.004 | −0.010 | −0.001 | −0.048 | 0.001 | 0.029 | 0.026 |
| +xy | 0.000 | −0.005 | −0.001 | 0.001 | −0.001 | 0.061 | 0.036 | 0.018 |
| −xy | −0.001 | 0.005 | 0.002 | −0.001 | 0.001 | −0.061 | 0.036 | 0.018 |

Each column of the stiffness is the difference between two such stresses over 0.012. So C₁₁ = (0.270 − (−0.283))/0.012 = 46.1 GPa. Making the matrix symmetric and giving it the relaxed structure's symmetry changes no entry by more than 0.1 GPa.

| C (GPa) | xx | yy | zz | yz | xz | xy |
| --- | --- | --- | --- | --- | --- | --- |
| xx | 46.1 | 18.5 | 16.2 | 0.2 | −0.3 | 0.0 |
| yy | 18.5 | 47.0 | 22.7 | −0.3 | −0.7 | −0.8 |
| zz | 16.2 | 22.7 | 48.0 | −0.2 | 2.0 | −0.2 |
| yz | 0.2 | −0.3 | −0.2 | 11.2 | 0.1 | 0.1 |
| xz | −0.3 | −0.7 | 2.0 | 0.1 | 8.0 | −0.2 |
| xy | 0.0 | −0.8 | −0.2 | 0.1 | −0.2 | 10.2 |

Its least eigenvalue is 7.7 GPa, so it resists every strain. Its inverse is the compliance S, and one over the sum of S's upper left nine entries is the static bulk modulus under even pressure, 28.3 GPa.

#### Grüneisen parameters

The force constants were calculated again in each of the twelve strained cells. A mode with eigenvector e and angular frequency ω then has γᵢ = −⟨e|∂D/∂εᵢ|e⟩/(2ω²) = −∂ln ω/∂εᵢ, where D is the dynamical matrix, and its volume parameter is the mean of γ along x, y and z. The optical modes at Γ are these. Modes within 0.005 THz share their mean. No separate long-range electric term is added to the phonons, so the splitting of longitudinal from transverse optical modes is missing at Γ and rough near it.

| Mode | THz | Mostly | γ xx | γ yy | γ zz | γ volume |
| --- | --- | --- | --- | --- | --- | --- |
| 4 | 0.39 | Cl 54% | 17.99 | −1.76 | −6.93 | 3.10 |
| 5 | 0.50 | Rb 56% | −9.47 | 6.47 | 26.16 | 7.72 |
| 6 | 0.68 | Rb 55% | 0.40 | 7.00 | 2.03 | 3.15 |
| 7 | 0.77 | Rb 52% | 2.70 | 4.30 | 0.35 | 2.45 |
| 8 | 0.78 | Rb 53% | 3.38 | 2.29 | 1.16 | 2.28 |
| 9 | 0.88 | Rb 46% | 2.49 | 0.35 | 2.40 | 1.75 |
| 10 | 0.90 | Rb 71% | 2.17 | 2.93 | 1.01 | 2.03 |
| 11 | 0.96 | Rb 46% | 1.38 | 0.24 | 4.07 | 1.90 |
| 12 | 1.00 | Rb 56% | 2.39 | 0.26 | 0.08 | 0.91 |
| 13 | 1.05 | Rb 50% | 0.73 | 2.86 | 2.25 | 1.95 |
| 14 | 1.08 | Rb 45% | 1.22 | 1.00 | 0.60 | 0.94 |
| 15 | 1.13 | Rb 58% | 1.92 | 0.73 | 2.26 | 1.64 |
| 16 | 1.15 | Rb 62% | 1.30 | 1.92 | 1.78 | 1.67 |
| 17 | 1.19 | Rb 64% | 1.77 | 2.61 | 2.51 | 2.30 |
| 18 | 1.22 | Rb 62% | 1.89 | 1.79 | 0.04 | 1.24 |
| 19 | 1.24 | Rb 49% | 1.96 | 1.96 | 0.65 | 1.52 |
| 20 | 1.27 | Cl 40% | 2.55 | 2.83 | 1.12 | 2.17 |
| 21 | 1.30 | Rb 52% | 1.61 | 1.55 | 4.22 | 2.46 |
| 22 | 1.33 | Rb 54% | 1.53 | 1.39 | 2.22 | 1.72 |
| 23 | 1.34 | Rb 60% | 0.42 | 2.38 | 2.58 | 1.79 |
| 24 | 1.35 | Rb 61% | 2.17 | 0.88 | 1.73 | 1.59 |
| 25 | 1.37 | Rb 60% | 2.00 | 0.57 | 2.35 | 1.64 |
| 26 | 1.40 | Rb 52% | 0.78 | 2.00 | 1.22 | 1.34 |
| 27 | 1.44 | Rb 41% | 2.31 | 1.28 | 1.66 | 1.75 |
| 28 | 1.46 | Rb 55% | 1.38 | 2.18 | 0.93 | 1.50 |
| 29 | 1.48 | Cl 39% | 1.66 | 1.84 | 0.46 | 1.32 |
| 30 | 1.50 | Cl 43% | 1.78 | 1.50 | 1.81 | 1.70 |
| 31 | 1.51 | Cl 34% | 1.48 | 2.30 | 0.61 | 1.46 |
| 32 | 1.53 | Rb 41% | 1.28 | 2.23 | 1.12 | 1.54 |
| 33 | 1.56 | Cl 37% | 1.92 | 1.25 | 0.12 | 1.10 |
| 34 | 1.58 | Cl 37% | 1.24 | 2.32 | 1.05 | 1.54 |
| 35 | 1.62 | Rb 53% | 1.82 | 1.77 | 1.37 | 1.66 |
| 36 | 1.63 | Rb 54% | 1.91 | 1.82 | 1.22 | 1.65 |
| 37 | 1.66 | Rb 45% | 2.31 | 1.90 | 1.49 | 1.90 |
| 38 | 1.70 | Rb 44% | 2.29 | 1.87 | 0.70 | 1.62 |
| 39 | 1.71 | Rb 52% | 2.14 | 1.45 | 1.97 | 1.85 |
| 40 | 1.73 | Rb 51% | 1.59 | 2.17 | 1.72 | 1.83 |
| 41 | 1.76 | Rb 35% | 2.34 | 1.29 | 0.43 | 1.35 |
| 42 | 1.79 | Rb 56% | 2.47 | 1.90 | 1.34 | 1.90 |
| 43 | 1.82 | Rb 57% | 2.28 | 1.60 | 1.34 | 1.74 |
| 44 | 1.83 | Rb 40% | 1.48 | 0.87 | 1.61 | 1.32 |
| 45 | 1.87 | Rb 46% | 2.38 | 2.10 | 1.43 | 1.97 |
| 46 | 1.89 | Rb 42% | 2.21 | 1.52 | 1.33 | 1.69 |
| 47 | 1.91 | Cl 37% | 1.16 | 1.56 | 0.94 | 1.22 |
| 48 | 1.93 | Rb 56% | 1.97 | 1.66 | 0.69 | 1.44 |
| 49 | 1.96 | Cl 53% | 2.58 | 1.86 | 1.73 | 2.06 |
| 50 | 1.98 | Cl 49% | 2.70 | 1.06 | 0.89 | 1.55 |
| 51 | 2.01 | Cl 39% | 1.82 | 1.76 | 0.52 | 1.36 |
| 52 | 2.02 | Cl 29% | 0.39 | 1.30 | 1.22 | 0.97 |
| 53 | 2.06 | Cl 53% | 1.64 | 1.87 | 1.31 | 1.60 |
| 54 | 2.07 | Cl 43% | 2.38 | 2.10 | 1.05 | 1.84 |
| 55 | 2.09 | Cl 48% | 2.73 | 2.69 | 0.40 | 1.94 |
| 56 | 2.11 | Cl 55% | 2.26 | 1.85 | 1.87 | 1.99 |
| 57 | 2.17 | Cl 50% | 1.44 | 1.10 | 1.96 | 1.50 |
| 58 | 2.20 | Cl 42% | 1.99 | 1.68 | 1.59 | 1.76 |
| 59 | 2.20 | Cl 48% | 1.99 | 1.68 | 1.59 | 1.76 |
| 60 | 2.21 | Cl 40% | 1.14 | 1.85 | 1.61 | 1.53 |
| 61 | 2.26 | Cl 59% | 2.07 | 1.86 | 0.63 | 1.52 |
| 62 | 2.31 | Cl 64% | 3.58 | 1.51 | 0.36 | 1.82 |
| 63 | 2.36 | Cl 64% | 2.24 | 2.03 | 2.07 | 2.11 |
| 64 | 2.38 | Cl 65% | 2.16 | 1.79 | 1.50 | 1.82 |
| 65 | 2.42 | Cl 69% | 2.72 | 1.44 | −0.06 | 1.37 |
| 66 | 2.45 | Cl 70% | 2.05 | 1.12 | 1.86 | 1.68 |
| 67 | 2.48 | Cl 65% | 1.93 | 1.74 | 1.57 | 1.74 |
| 68 | 2.49 | Cl 59% | 1.73 | 1.51 | 1.82 | 1.69 |
| 69 | 2.50 | Cl 63% | 2.29 | 1.94 | 1.64 | 1.96 |
| 70 | 2.51 | Cl 78% | 2.18 | 2.17 | −0.09 | 1.42 |
| 71 | 2.57 | Cl 72% | 2.30 | 1.97 | 1.27 | 1.85 |
| 72 | 2.58 | Cl 69% | 2.27 | 1.84 | 1.18 | 1.76 |
| 73 | 2.62 | Cl 62% | 1.61 | 2.03 | 2.71 | 2.11 |
| 74 | 2.67 | Cl 75% | 1.76 | 2.28 | 1.57 | 1.87 |
| 75 | 2.72 | Cl 67% | 1.72 | 1.70 | 1.81 | 1.74 |
| 76 | 2.74 | Cl 77% | 1.13 | 2.88 | 2.64 | 2.22 |
| 77 | 2.78 | Cl 69% | 2.19 | 1.42 | 1.95 | 1.86 |
| 78 | 2.80 | Cl 67% | 2.00 | 2.15 | 2.95 | 2.37 |
| 79 | 2.83 | Cl 73% | 2.25 | 1.70 | 2.36 | 2.10 |
| 80 | 2.84 | Cl 76% | 1.91 | 1.69 | 2.53 | 2.04 |
| 81 | 2.89 | Cl 70% | 1.34 | 2.06 | 3.31 | 2.24 |
| 82 | 2.90 | Cl 74% | 2.39 | 1.56 | 1.38 | 1.78 |
| 83 | 2.94 | Cl 77% | 1.92 | 1.76 | 2.47 | 2.05 |
| 84 | 2.98 | Cl 79% | 2.07 | 1.77 | 1.79 | 1.88 |
| 85 | 3.00 | Cl 76% | 1.58 | 1.63 | 1.98 | 1.73 |
| 86 | 3.02 | Cl 61% | 1.81 | 1.41 | 1.57 | 1.60 |
| 87 | 3.04 | Cl 70% | 1.47 | 1.38 | 2.14 | 1.66 |
| 88 | 3.06 | Cl 75% | 1.23 | 1.76 | 2.50 | 1.83 |
| 89 | 3.08 | Cl 80% | 1.35 | 1.72 | 2.96 | 2.01 |
| 90 | 3.09 | Cl 75% | 1.42 | 1.48 | 1.86 | 1.59 |
| 91 | 3.11 | Cl 72% | 2.27 | 2.13 | 2.25 | 2.22 |
| 92 | 3.15 | Cl 71% | 2.07 | 1.69 | 3.09 | 2.28 |
| 93 | 3.16 | Cl 74% | 1.43 | 1.46 | 2.23 | 1.71 |
| 94 | 3.18 | Cl 74% | 2.16 | 1.16 | 2.12 | 1.81 |
| 95 | 3.22 | Cl 72% | 1.27 | 2.02 | 2.19 | 1.83 |
| 96 | 3.24 | Cl 76% | 1.73 | 1.73 | 2.45 | 1.97 |
| 97 | 3.28 | Cl 77% | 2.30 | 1.54 | 3.33 | 2.39 |
| 98 | 3.30 | Cl 77% | 1.08 | 1.44 | 2.99 | 1.84 |
| 99 | 3.30 | Cl 80% | 1.66 | 1.87 | 3.04 | 2.19 |
| 100 | 3.33 | Cl 72% | 0.88 | 1.31 | 3.10 | 1.76 |
| 101 | 3.36 | Cl 70% | 1.47 | 1.40 | 2.59 | 1.82 |
| 102 | 3.38 | Cl 81% | 2.03 | 2.06 | 1.79 | 1.96 |
| 103 | 3.42 | Cl 79% | 1.59 | 1.72 | 2.70 | 2.00 |
| 104 | 3.45 | Cl 77% | 1.95 | 1.57 | 2.44 | 1.98 |
| 105 | 3.49 | Cl 70% | 1.42 | 1.52 | 3.11 | 2.02 |
| 106 | 3.50 | Cl 75% | 1.38 | 1.53 | 3.06 | 1.99 |
| 107 | 3.56 | Cl 76% | 1.68 | 1.46 | 2.62 | 1.92 |
| 108 | 3.59 | Cl 78% | 1.19 | 1.63 | 2.52 | 1.78 |
| 109 | 3.63 | Cl 73% | 1.52 | 1.71 | 2.06 | 1.76 |
| 110 | 3.66 | Cl 82% | 1.96 | 1.80 | 2.48 | 2.08 |
| 111 | 3.71 | Cl 84% | 1.33 | 1.17 | 2.26 | 1.59 |
| 112 | 3.73 | Cl 77% | 1.11 | 2.11 | 2.17 | 1.80 |
| 113 | 3.77 | Cl 78% | 1.82 | 1.93 | 2.33 | 2.03 |
| 114 | 3.79 | Cl 71% | 1.36 | 1.17 | 2.86 | 1.80 |
| 115 | 3.85 | Cl 70% | 1.63 | 2.21 | 2.39 | 2.08 |
| 116 | 3.88 | Cl 80% | 1.68 | 1.83 | 2.26 | 1.93 |
| 117 | 3.92 | Cl 82% | 1.89 | 1.71 | 1.95 | 1.85 |
| 118 | 3.97 | Cl 57% | 1.45 | 1.50 | 1.06 | 1.34 |
| 119 | 4.00 | Cl 78% | 1.66 | 2.03 | 1.97 | 1.88 |
| 120 | 4.03 | Cl 71% | 1.66 | 1.65 | 1.94 | 1.75 |
| 121 | 4.07 | Cl 90% | 1.75 | 1.32 | 2.22 | 1.76 |
| 122 | 4.11 | Cl 92% | 1.55 | 1.75 | 2.15 | 1.82 |
| 123 | 4.17 | Cl 90% | 1.17 | 1.54 | 2.35 | 1.69 |
| 124 | 4.21 | Cl 85% | 1.89 | 1.10 | 1.84 | 1.61 |
| 125 | 4.27 | Cl 68% | 2.02 | 1.01 | 2.45 | 1.83 |
| 126 | 4.31 | Cl 68% | 2.20 | 1.06 | 2.31 | 1.86 |
| 127 | 4.33 | Cl 61% | 1.49 | 0.84 | 1.95 | 1.43 |
| 128 | 4.41 | Cl 87% | 2.66 | 1.66 | 1.42 | 1.91 |
| 129 | 4.48 | Cl 96% | 4.01 | 4.17 | 1.14 | 3.11 |
| 130 | 4.51 | Cl 47% | 0.30 | 2.46 | 1.88 | 1.55 |
| 131 | 4.64 | Cl 47% | 0.51 | 2.45 | 1.45 | 1.47 |
| 132 | 4.66 | Cl 73% | 2.16 | 1.33 | 1.67 | 1.72 |
| 133 | 4.81 | Cl 60% | 0.51 | 0.43 | 2.55 | 1.16 |
| 134 | 4.85 | Cl 43% | 3.41 | 0.08 | 0.44 | 1.31 |
| 135 | 4.96 | Cl 45% | 0.05 | 0.33 | 3.39 | 1.26 |
| 136 | 5.24 | Cl 93% | 2.05 | 2.39 | 2.73 | 2.39 |
| 137 | 5.43 | Cl 39% | 0.57 | 3.49 | −0.13 | 1.31 |
| 138 | 5.52 | Cl 39% | 3.51 | 0.82 | −0.54 | 1.26 |
| 139 | 5.57 | Cl 53% | 0.31 | 1.50 | 2.35 | 1.39 |
| 140 | 5.62 | Cl 76% | 1.74 | 1.95 | 1.60 | 1.76 |
| 141 | 5.66 | Sr 51% | 0.84 | 2.77 | 0.33 | 1.31 |
| 142 | 5.80 | Cl 58% | 0.77 | 1.22 | 2.58 | 1.52 |
| 143 | 5.83 | Sr 53% | 2.70 | 0.66 | 0.46 | 1.28 |
| 144 | 5.95 | Cl 80% | 1.60 | 2.04 | 1.80 | 1.81 |
| 145 | 5.99 | Cl 78% | 1.20 | 2.27 | 2.32 | 1.93 |
| 146 | 6.08 | Cl 93% | 1.70 | 5.30 | −0.22 | 2.26 |
| 147 | 6.15 | Cl 64% | 1.09 | 2.40 | 1.07 | 1.52 |
| 148 | 6.23 | Cl 47% | 2.80 | 0.54 | 0.55 | 1.30 |
| 149 | 6.24 | Cl 71% | 3.22 | 0.97 | 1.21 | 1.80 |
| 150 | 6.33 | Cl 52% | 2.14 | 2.21 | 1.10 | 1.82 |
| 151 | 6.34 | Cl 82% | 2.14 | 2.21 | 1.10 | 1.82 |
| 152 | 6.76 | Cl 57% | 0.74 | 2.73 | 0.97 | 1.48 |
| 153 | 6.80 | Cl 76% | 0.23 | 4.18 | 1.03 | 1.81 |
| 154 | 6.86 | Cl 62% | 1.79 | 1.59 | 0.91 | 1.43 |
| 155 | 6.89 | Cl 77% | 2.56 | 1.13 | 0.91 | 1.53 |
| 156 | 6.95 | Cl 83% | 1.58 | 0.81 | 1.98 | 1.46 |
| 157 | 7.13 | Cl 87% | 1.67 | 0.97 | 1.51 | 1.38 |
| 158 | 7.17 | Cl 88% | 0.82 | 1.83 | 1.91 | 1.52 |
| 159 | 7.20 | Ca 85% | 3.47 | −0.38 | 0.18 | 1.09 |
| 160 | 7.31 | Cl 86% | 0.52 | 1.32 | 2.67 | 1.50 |
| 161 | 7.46 | Cl 59% | 0.06 | 4.59 | 1.28 | 1.98 |
| 162 | 7.51 | Cl 85% | 0.98 | 0.87 | 2.13 | 1.33 |
| 163 | 7.62 | Cl 68% | 2.04 | 2.48 | 0.56 | 1.69 |
| 164 | 7.63 | Cl 69% | 2.02 | 2.45 | 0.49 | 1.65 |
| 165 | 7.66 | Cl 84% | 1.19 | 1.28 | 1.38 | 1.28 |
| 166 | 7.67 | Cl 56% | 3.61 | 2.59 | −0.16 | 2.01 |
| 167 | 7.72 | Cl 76% | 1.26 | 1.92 | 0.79 | 1.32 |
| 168 | 7.80 | Cl 81% | 0.60 | 1.24 | 2.31 | 1.38 |
| 169 | 7.86 | Cl 89% | 0.80 | 1.25 | 1.63 | 1.23 |
| 170 | 7.93 | Cl 88% | 0.67 | 0.98 | 1.97 | 1.21 |
| 171 | 7.97 | Cl 88% | 0.70 | 0.83 | 2.10 | 1.21 |
| 172 | 8.02 | Cl 75% | 1.46 | 0.56 | 2.07 | 1.36 |
| 173 | 8.05 | Cl 71% | 2.69 | 0.07 | 1.63 | 1.46 |
| 174 | 8.14 | Cl 54% | 3.26 | 0.39 | 0.75 | 1.47 |
| 175 | 8.19 | Cl 86% | 0.32 | 0.88 | 2.34 | 1.18 |
| 176 | 8.24 | Cl 78% | 0.71 | 0.75 | 2.33 | 1.27 |
| 177 | 8.37 | Cl 83% | 0.77 | 1.01 | 1.94 | 1.24 |
| 178 | 8.46 | Cl 73% | 0.48 | 0.93 | 2.20 | 1.21 |
| 179 | 8.61 | Cl 84% | 0.79 | 1.08 | 1.90 | 1.26 |
| 180 | 8.79 | Cl 54% | −0.23 | 3.52 | 1.16 | 1.48 |

Over the whole mesh, with the branches numbered by frequency at each wave vector:

| Branch | Range (THz) | Mean γ | Its standard deviation | Heat capacity at 300 K (k) | Mostly |
| --- | --- | --- | --- | --- | --- |
| 1 | 0.07 to 0.48 | 6.93 | 4.91 | 0.984 | Rb 55% |
| 2 | 0.18 to 0.62 | 2.51 | 2.10 | 0.999 | Cl 46% |
| 3 | 0.34 to 0.72 | 1.64 | 1.34 | 0.999 | Rb 46% |
| 4 | 0.39 to 0.78 | 1.52 | 1.02 | 0.999 | Rb 46% |
| 5 | 0.51 to 0.82 | 1.71 | 0.84 | 0.999 | Rb 49% |
| 6 | 0.68 to 0.85 | 1.68 | 0.59 | 0.999 | Rb 51% |
| 7 | 0.76 to 0.90 | 1.66 | 0.48 | 0.998 | Rb 54% |
| 8 | 0.79 to 0.93 | 1.42 | 0.55 | 0.998 | Rb 55% |
| 9 | 0.83 to 0.96 | 1.51 | 0.48 | 0.998 | Rb 55% |
| 10 | 0.87 to 1.01 | 1.34 | 0.43 | 0.998 | Rb 56% |
| 11 | 0.93 to 1.04 | 1.33 | 0.34 | 0.998 | Rb 54% |
| 12 | 0.98 to 1.06 | 1.48 | 0.40 | 0.998 | Rb 53% |
| 13 | 1.02 to 1.09 | 1.53 | 0.37 | 0.998 | Rb 54% |
| 14 | 1.05 to 1.11 | 1.50 | 0.33 | 0.998 | Rb 55% |
| 15 | 1.08 to 1.14 | 1.53 | 0.30 | 0.997 | Rb 56% |
| 16 | 1.10 to 1.17 | 1.47 | 0.32 | 0.997 | Rb 56% |
| 17 | 1.13 to 1.19 | 1.57 | 0.28 | 0.997 | Rb 57% |
| 18 | 1.16 to 1.22 | 1.53 | 0.26 | 0.997 | Rb 58% |
| 19 | 1.18 to 1.25 | 1.57 | 0.27 | 0.997 | Rb 57% |
| 20 | 1.20 to 1.28 | 1.50 | 0.27 | 0.997 | Rb 56% |
| 21 | 1.22 to 1.30 | 1.52 | 0.23 | 0.997 | Rb 55% |
| 22 | 1.25 to 1.32 | 1.57 | 0.24 | 0.996 | Rb 55% |
| 23 | 1.28 to 1.34 | 1.63 | 0.21 | 0.996 | Rb 54% |
| 24 | 1.31 to 1.37 | 1.69 | 0.24 | 0.996 | Rb 51% |
| 25 | 1.34 to 1.40 | 1.75 | 0.20 | 0.996 | Rb 52% |
| 26 | 1.36 to 1.42 | 1.71 | 0.18 | 0.996 | Rb 50% |
| 27 | 1.40 to 1.46 | 1.71 | 0.17 | 0.996 | Rb 52% |
| 28 | 1.42 to 1.48 | 1.73 | 0.17 | 0.996 | Rb 51% |
| 29 | 1.45 to 1.51 | 1.70 | 0.15 | 0.995 | Rb 51% |
| 30 | 1.47 to 1.53 | 1.72 | 0.16 | 0.995 | Rb 50% |
| 31 | 1.49 to 1.56 | 1.70 | 0.17 | 0.995 | Rb 50% |
| 32 | 1.52 to 1.59 | 1.72 | 0.19 | 0.995 | Rb 49% |
| 33 | 1.55 to 1.60 | 1.69 | 0.16 | 0.995 | Rb 49% |
| 34 | 1.56 to 1.62 | 1.68 | 0.20 | 0.995 | Rb 48% |
| 35 | 1.59 to 1.65 | 1.70 | 0.19 | 0.994 | Rb 48% |
| 36 | 1.62 to 1.68 | 1.69 | 0.18 | 0.994 | Rb 47% |
| 37 | 1.64 to 1.70 | 1.70 | 0.15 | 0.994 | Rb 45% |
| 38 | 1.67 to 1.73 | 1.72 | 0.19 | 0.994 | Rb 45% |
| 39 | 1.68 to 1.76 | 1.73 | 0.18 | 0.994 | Rb 45% |
| 40 | 1.71 to 1.82 | 1.75 | 0.17 | 0.993 | Rb 44% |
| 41 | 1.73 to 1.84 | 1.79 | 0.22 | 0.993 | Rb 43% |
| 42 | 1.77 to 1.88 | 1.80 | 0.21 | 0.993 | Cl 43% |
| 43 | 1.80 to 1.91 | 1.84 | 0.19 | 0.993 | Cl 42% |
| 44 | 1.82 to 1.95 | 1.86 | 0.22 | 0.993 | Cl 43% |
| 45 | 1.85 to 1.99 | 1.83 | 0.24 | 0.992 | Cl 44% |
| 46 | 1.88 to 2.02 | 1.83 | 0.22 | 0.992 | Cl 45% |
| 47 | 1.90 to 2.04 | 1.79 | 0.25 | 0.992 | Cl 46% |
| 48 | 1.93 to 2.06 | 1.82 | 0.19 | 0.992 | Cl 47% |
| 49 | 1.96 to 2.09 | 1.78 | 0.22 | 0.991 | Cl 47% |
| 50 | 1.97 to 2.12 | 1.84 | 0.19 | 0.991 | Cl 48% |
| 51 | 2.00 to 2.16 | 1.85 | 0.20 | 0.991 | Cl 49% |
| 52 | 2.01 to 2.20 | 1.81 | 0.21 | 0.991 | Cl 48% |
| 53 | 2.05 to 2.23 | 1.83 | 0.20 | 0.990 | Cl 51% |
| 54 | 2.06 to 2.25 | 1.83 | 0.23 | 0.990 | Cl 51% |
| 55 | 2.09 to 2.28 | 1.82 | 0.21 | 0.990 | Cl 52% |
| 56 | 2.12 to 2.30 | 1.82 | 0.19 | 0.990 | Cl 52% |
| 57 | 2.15 to 2.33 | 1.85 | 0.21 | 0.989 | Cl 54% |
| 58 | 2.17 to 2.35 | 1.86 | 0.22 | 0.989 | Cl 56% |
| 59 | 2.19 to 2.37 | 1.90 | 0.20 | 0.989 | Cl 57% |
| 60 | 2.22 to 2.39 | 1.83 | 0.22 | 0.989 | Cl 58% |
| 61 | 2.24 to 2.42 | 1.89 | 0.23 | 0.988 | Cl 58% |
| 62 | 2.29 to 2.44 | 1.90 | 0.20 | 0.988 | Cl 58% |
| 63 | 2.33 to 2.48 | 1.92 | 0.18 | 0.988 | Cl 58% |
| 64 | 2.36 to 2.51 | 1.92 | 0.19 | 0.988 | Cl 59% |
| 65 | 2.37 to 2.53 | 1.93 | 0.20 | 0.987 | Cl 60% |
| 66 | 2.40 to 2.56 | 1.93 | 0.22 | 0.987 | Cl 62% |
| 67 | 2.44 to 2.59 | 1.98 | 0.23 | 0.987 | Cl 62% |
| 68 | 2.47 to 2.61 | 1.96 | 0.20 | 0.986 | Cl 62% |
| 69 | 2.51 to 2.65 | 1.94 | 0.20 | 0.986 | Cl 62% |
| 70 | 2.52 to 2.68 | 1.94 | 0.19 | 0.986 | Cl 63% |
| 71 | 2.55 to 2.70 | 1.90 | 0.16 | 0.985 | Cl 63% |
| 72 | 2.58 to 2.74 | 1.89 | 0.16 | 0.985 | Cl 63% |
| 73 | 2.61 to 2.76 | 1.90 | 0.16 | 0.985 | Cl 63% |
| 74 | 2.66 to 2.79 | 1.94 | 0.18 | 0.984 | Cl 64% |
| 75 | 2.70 to 2.82 | 2.01 | 0.15 | 0.984 | Cl 65% |
| 76 | 2.72 to 2.84 | 1.99 | 0.16 | 0.984 | Cl 67% |
| 77 | 2.75 to 2.86 | 2.02 | 0.15 | 0.983 | Cl 67% |
| 78 | 2.79 to 2.89 | 1.94 | 0.16 | 0.983 | Cl 67% |
| 79 | 2.83 to 2.91 | 1.91 | 0.12 | 0.983 | Cl 68% |
| 80 | 2.85 to 2.93 | 1.89 | 0.15 | 0.982 | Cl 67% |
| 81 | 2.87 to 2.95 | 1.88 | 0.13 | 0.982 | Cl 67% |
| 82 | 2.90 to 2.98 | 1.89 | 0.14 | 0.982 | Cl 67% |
| 83 | 2.93 to 2.99 | 1.85 | 0.14 | 0.981 | Cl 68% |
| 84 | 2.96 to 3.02 | 1.87 | 0.10 | 0.981 | Cl 68% |
| 85 | 2.99 to 3.04 | 1.85 | 0.13 | 0.981 | Cl 67% |
| 86 | 3.01 to 3.07 | 1.90 | 0.12 | 0.981 | Cl 68% |
| 87 | 3.03 to 3.09 | 1.88 | 0.14 | 0.980 | Cl 67% |
| 88 | 3.06 to 3.11 | 1.89 | 0.13 | 0.980 | Cl 68% |
| 89 | 3.08 to 3.14 | 1.86 | 0.13 | 0.980 | Cl 68% |
| 90 | 3.10 to 3.16 | 1.88 | 0.14 | 0.979 | Cl 69% |
| 91 | 3.12 to 3.19 | 1.87 | 0.14 | 0.979 | Cl 69% |
| 92 | 3.14 to 3.21 | 1.85 | 0.16 | 0.979 | Cl 68% |
| 93 | 3.15 to 3.25 | 1.84 | 0.15 | 0.978 | Cl 68% |
| 94 | 3.18 to 3.29 | 1.84 | 0.18 | 0.978 | Cl 69% |
| 95 | 3.21 to 3.32 | 1.86 | 0.17 | 0.978 | Cl 69% |
| 96 | 3.24 to 3.34 | 1.83 | 0.17 | 0.977 | Cl 71% |
| 97 | 3.26 to 3.37 | 1.82 | 0.16 | 0.977 | Cl 72% |
| 98 | 3.28 to 3.40 | 1.84 | 0.15 | 0.976 | Cl 72% |
| 99 | 3.30 to 3.43 | 1.81 | 0.15 | 0.976 | Cl 72% |
| 100 | 3.34 to 3.45 | 1.80 | 0.15 | 0.976 | Cl 73% |
| 101 | 3.37 to 3.49 | 1.84 | 0.15 | 0.975 | Cl 73% |
| 102 | 3.40 to 3.53 | 1.88 | 0.14 | 0.975 | Cl 74% |
| 103 | 3.42 to 3.55 | 1.90 | 0.14 | 0.974 | Cl 75% |
| 104 | 3.45 to 3.58 | 1.90 | 0.11 | 0.974 | Cl 76% |
| 105 | 3.48 to 3.62 | 1.86 | 0.11 | 0.974 | Cl 76% |
| 106 | 3.49 to 3.66 | 1.84 | 0.10 | 0.973 | Cl 74% |
| 107 | 3.55 to 3.70 | 1.83 | 0.13 | 0.972 | Cl 74% |
| 108 | 3.59 to 3.74 | 1.78 | 0.09 | 0.972 | Cl 73% |
| 109 | 3.63 to 3.75 | 1.79 | 0.09 | 0.971 | Cl 74% |
| 110 | 3.66 to 3.78 | 1.80 | 0.09 | 0.971 | Cl 74% |
| 111 | 3.69 to 3.81 | 1.78 | 0.09 | 0.970 | Cl 75% |
| 112 | 3.72 to 3.84 | 1.77 | 0.10 | 0.970 | Cl 75% |
| 113 | 3.76 to 3.89 | 1.80 | 0.12 | 0.969 | Cl 77% |
| 114 | 3.79 to 3.91 | 1.78 | 0.11 | 0.969 | Cl 75% |
| 115 | 3.84 to 3.94 | 1.76 | 0.12 | 0.968 | Cl 75% |
| 116 | 3.87 to 3.97 | 1.75 | 0.10 | 0.968 | Cl 77% |
| 117 | 3.91 to 3.99 | 1.69 | 0.11 | 0.967 | Cl 76% |
| 118 | 3.95 to 4.03 | 1.72 | 0.11 | 0.967 | Cl 77% |
| 119 | 3.97 to 4.06 | 1.69 | 0.10 | 0.966 | Cl 76% |
| 120 | 3.99 to 4.09 | 1.68 | 0.09 | 0.966 | Cl 77% |
| 121 | 4.05 to 4.13 | 1.70 | 0.11 | 0.965 | Cl 80% |
| 122 | 4.09 to 4.16 | 1.68 | 0.11 | 0.965 | Cl 80% |
| 123 | 4.13 to 4.22 | 1.62 | 0.11 | 0.964 | Cl 78% |
| 124 | 4.16 to 4.29 | 1.59 | 0.14 | 0.963 | Cl 75% |
| 125 | 4.21 to 4.35 | 1.57 | 0.14 | 0.962 | Cl 71% |
| 126 | 4.27 to 4.43 | 1.62 | 0.18 | 0.961 | Cl 72% |
| 127 | 4.31 to 4.51 | 1.53 | 0.17 | 0.960 | Cl 68% |
| 128 | 4.35 to 4.55 | 1.65 | 0.15 | 0.959 | Cl 71% |
| 129 | 4.40 to 4.61 | 1.65 | 0.30 | 0.958 | Cl 69% |
| 130 | 4.49 to 4.67 | 1.54 | 0.31 | 0.957 | Cl 68% |
| 131 | 4.58 to 4.71 | 1.55 | 0.36 | 0.955 | Cl 69% |
| 132 | 4.64 to 4.77 | 1.55 | 0.29 | 0.954 | Cl 69% |
| 133 | 4.73 to 4.84 | 1.45 | 0.17 | 0.953 | Cl 63% |
| 134 | 4.79 to 4.92 | 1.41 | 0.11 | 0.952 | Cl 59% |
| 135 | 4.84 to 5.00 | 1.40 | 0.11 | 0.950 | Cl 56% |
| 136 | 4.90 to 5.26 | 1.55 | 0.24 | 0.947 | Cl 63% |
| 137 | 4.94 to 5.40 | 1.50 | 0.22 | 0.945 | Cl 62% |
| 138 | 5.00 to 5.48 | 1.54 | 0.27 | 0.944 | Cl 62% |
| 139 | 5.10 to 5.58 | 1.47 | 0.25 | 0.942 | Cl 60% |
| 140 | 5.18 to 5.64 | 1.43 | 0.24 | 0.940 | Cl 60% |
| 141 | 5.24 to 5.72 | 1.53 | 0.31 | 0.938 | Cl 62% |
| 142 | 5.30 to 5.80 | 1.54 | 0.28 | 0.936 | Cl 62% |
| 143 | 5.35 to 5.88 | 1.49 | 0.23 | 0.934 | Cl 63% |
| 144 | 5.47 to 5.97 | 1.67 | 0.25 | 0.933 | Cl 67% |
| 145 | 5.59 to 6.03 | 1.79 | 0.23 | 0.931 | Cl 70% |
| 146 | 5.67 to 6.09 | 1.79 | 0.22 | 0.929 | Cl 70% |
| 147 | 5.77 to 6.12 | 1.76 | 0.29 | 0.928 | Cl 70% |
| 148 | 5.80 to 6.21 | 1.80 | 0.28 | 0.925 | Cl 68% |
| 149 | 5.89 to 6.25 | 1.82 | 0.32 | 0.924 | Cl 66% |
| 150 | 6.16 to 6.33 | 1.86 | 0.27 | 0.921 | Cl 67% |
| 151 | 6.25 to 6.48 | 1.82 | 0.15 | 0.918 | Cl 73% |
| 152 | 6.39 to 6.70 | 1.74 | 0.19 | 0.914 | Cl 75% |
| 153 | 6.69 to 6.81 | 1.78 | 0.12 | 0.908 | Cl 75% |
| 154 | 6.77 to 6.88 | 1.66 | 0.11 | 0.906 | Cl 73% |
| 155 | 6.84 to 6.96 | 1.62 | 0.13 | 0.904 | Cl 75% |
| 156 | 6.91 to 7.09 | 1.59 | 0.08 | 0.902 | Cl 74% |
| 157 | 7.06 to 7.17 | 1.53 | 0.14 | 0.899 | Cl 72% |
| 158 | 7.12 to 7.27 | 1.55 | 0.11 | 0.897 | Cl 66% |
| 159 | 7.17 to 7.34 | 1.54 | 0.11 | 0.895 | Cl 69% |
| 160 | 7.25 to 7.39 | 1.57 | 0.09 | 0.893 | Cl 71% |
| 161 | 7.30 to 7.46 | 1.62 | 0.11 | 0.892 | Cl 71% |
| 162 | 7.38 to 7.52 | 1.62 | 0.11 | 0.890 | Cl 73% |
| 163 | 7.40 to 7.61 | 1.54 | 0.13 | 0.888 | Cl 73% |
| 164 | 7.48 to 7.65 | 1.59 | 0.11 | 0.887 | Cl 71% |
| 165 | 7.52 to 7.69 | 1.62 | 0.14 | 0.885 | Cl 70% |
| 166 | 7.65 to 7.79 | 1.46 | 0.07 | 0.882 | Cl 74% |
| 167 | 7.71 to 7.89 | 1.47 | 0.05 | 0.879 | Cl 74% |
| 168 | 7.75 to 8.10 | 1.33 | 0.08 | 0.876 | Cl 80% |
| 169 | 7.82 to 8.18 | 1.25 | 0.07 | 0.874 | Cl 82% |
| 170 | 7.89 to 8.22 | 1.24 | 0.06 | 0.872 | Cl 81% |
| 171 | 7.94 to 8.29 | 1.27 | 0.06 | 0.871 | Cl 76% |
| 172 | 8.02 to 8.35 | 1.29 | 0.08 | 0.868 | Cl 75% |
| 173 | 8.07 to 8.42 | 1.26 | 0.07 | 0.867 | Cl 76% |
| 174 | 8.10 to 8.47 | 1.25 | 0.06 | 0.865 | Cl 75% |
| 175 | 8.17 to 8.61 | 1.27 | 0.06 | 0.863 | Cl 71% |
| 176 | 8.23 to 8.73 | 1.24 | 0.03 | 0.860 | Cl 71% |
| 177 | 8.39 to 8.82 | 1.23 | 0.03 | 0.856 | Cl 75% |
| 178 | 8.44 to 8.88 | 1.26 | 0.03 | 0.854 | Cl 74% |
| 179 | 8.59 to 8.99 | 1.31 | 0.03 | 0.850 | Cl 74% |
| 180 | 8.82 to 9.44 | 1.29 | 0.08 | 0.839 | Cl 56% |

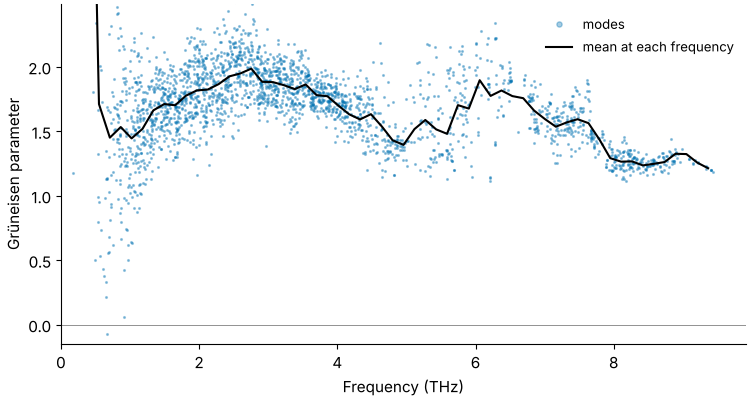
The volume Grüneisen parameters of 2,500 modes of S1117 picked at random from the mesh, of which 17 lie outside the plot. A positive one softens as the crystal swells. Modes with a negative one hold 0.0% of the heat capacity at 300 K.

#### Expansion to first order

Warming at a fixed cell builds up a thermal pressure, positive in compression, whose slope with temperature is Σ c·γᵢ/V over the modes, where c is a mode's heat capacity. Letting the cell yield turns that into α = S·Σ c·γ/V. At 300 K, Cv = 2.8870 k per atom and V = 29.577 Å³ per atom, so Cv/V = 1.3476 MPa/K.

| Direction | γ, weighted by heat capacity | Thermal pressure's slope (MPa/K) | α (10⁻⁶/K) |
| --- | --- | --- | --- |
| xx | 1.692 | 2.280 | 30.07 |
| yy | 1.740 | 2.344 | 24.03 |
| zz | 1.768 | 2.383 | 28.00 |
| yz | −0.195 | −0.263 | −22.69 |
| xz | 0.015 | 0.020 | −1.28 |
| xy | −0.141 | −0.191 | −16.05 |

The first three add up to a volume coefficient of 82.1×10⁻⁶/K, and the shears are engineering strains. The tensor's principal values are 12.0, 30.0, 40.1×10⁻⁶/K. Zero-point motion alone swells the static cell by 0.71% in volume. The heat capacity at constant pressure adds T·V·α·C·α, which is 0.1289 k per atom at 300 K.

| T (K) | γ = αBV/Cv | α along a (10⁻⁶/K) | along b | along c | α volume | Volume over the static one (%) | Cp (J/(K mol of atoms)) |
| --- | --- | --- | --- | --- | --- | --- | --- |
| 30 | 1.796 | 8.98 | 8.11 | 8.57 | 24.44 | 0.743 | 6.874 |
| 40 | 1.795 | 12.88 | 10.59 | 13.56 | 34.40 | 0.773 | 9.690 |
| 50 | 1.790 | 15.99 | 12.63 | 17.54 | 42.65 | 0.811 | 12.063 |
| 75 | 1.773 | 21.30 | 16.46 | 23.89 | 57.13 | 0.938 | 16.384 |
| 100 | 1.757 | 24.42 | 18.98 | 27.29 | 65.86 | 1.092 | 19.130 |
| 125 | 1.747 | 26.33 | 20.63 | 29.28 | 71.30 | 1.264 | 20.920 |
| 150 | 1.740 | 27.55 | 21.73 | 30.51 | 74.81 | 1.447 | 22.131 |
| 200 | 1.731 | 28.94 | 23.00 | 31.89 | 78.83 | 1.832 | 23.618 |
| 250 | 1.727 | 29.65 | 23.67 | 32.58 | 80.91 | 2.232 | 24.489 |
| 300 | 1.724 | 30.06 | 24.06 | 32.98 | 82.10 | 2.640 | 25.076 |
| 350 | 1.723 | 30.31 | 24.30 | 33.22 | 82.84 | 3.053 | 25.516 |
| 400 | 1.722 | 30.48 | 24.46 | 33.38 | 83.34 | 3.468 | 25.873 |
| 450 | 1.721 | 30.59 | 24.57 | 33.50 | 83.68 | 3.886 | 26.180 |
| 500 | 1.721 | 30.68 | 24.65 | 33.58 | 83.93 | 4.305 | 26.456 |
| 600 | 1.720 | 30.79 | 24.76 | 33.68 | 84.25 | 5.146 | 26.950 |

Under 30 K the mesh is too coarse for the few modes that count. By 700 K the strain from warming has passed 1.7% in the mean or 3% in one direction, and a theory of first order gives no value.

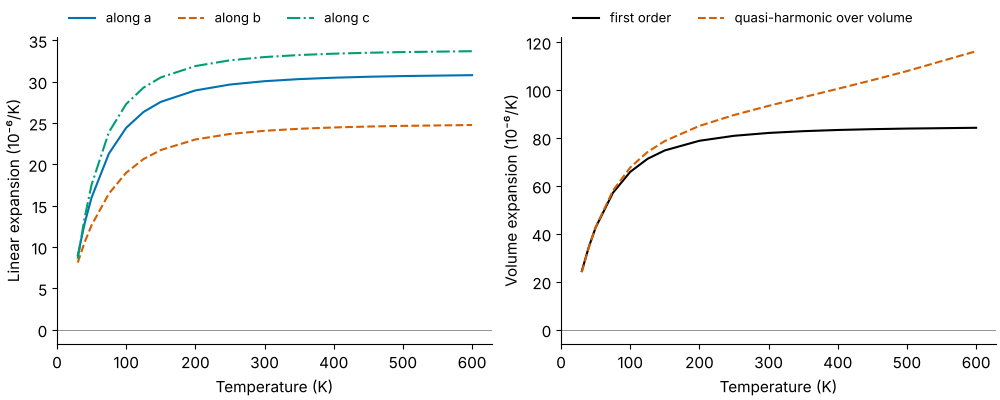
The coefficients of thermal expansion of S1117, along the conventional cell's axes to first order (left) and of its volume (right). The first-order curves end before the strain from warming passes 1.7% in the mean or 3% in one direction. The quasi-harmonic curve ends where its least free energy leaves the volumes in the fit, or at 1,000 K.

#### The quasi-harmonic approximation over volume

At each of these volumes the cell's shape and the atoms were relaxed in the static potential, and the phonons were calculated again. Energies are in meV per atom, the static one being measured from the static minimum.

| Change (%) | Volume (Å³/atom) | Static energy | Static pressure (GPa) | Lowest mode (THz) | Mean (THz) | Phonons' free energy at 0 K | 300 K | 600 K | 900 K | In the fit |
| --- | --- | --- | --- | --- | --- | --- | --- | --- | --- | --- |
| −3.5 | 28.542 | 3.41 | 1.090 | 0.16 | 3.897 | 24.18 | −50.67 | −211.40 | −412.15 | yes |
| −2.0 | 28.986 | 1.08 | 0.598 | 0.16 | 3.803 | 23.59 | −52.63 | −215.20 | −417.82 | yes |
| −1.0 | 29.282 | 0.27 | 0.291 | 0.11 | 3.742 | 23.21 | −53.97 | −217.80 | −421.69 | yes |
| 0.0 | 29.577 | 0.00 | 0.000 | 0.04i | 3.681 | 22.84 | −55.29 | −220.37 | −425.53 | yes |
| 1.0 | 29.873 | 0.26 | −0.275 | 0.14i | 3.622 | 22.47 | −56.66 | −223.04 | −429.50 | yes |
| 2.0 | 30.169 | 1.01 | −0.535 | 0.19i | 3.563 | 22.10 | −58.07 | −225.77 | −433.57 | yes |
| 3.5 | 30.613 | 3.00 | −0.898 | 0.22i | 3.478 | 21.58 | −60.04 | −229.61 | −439.30 | yes |
| 5.0 | 31.056 | 5.95 | −1.229 | 0.26i | 3.396 | 21.07 | −62.03 | −233.50 | −445.10 | yes |
| 7.0 | 31.648 | 11.24 | −1.626 | 0.25i | 3.290 | 20.41 | −64.82 | −238.97 | −453.28 | yes |
| 9.5 | 32.387 | 19.76 | −2.050 | 0.29i | 3.166 | 19.64 | −68.34 | −245.83 | −463.50 | no |

Modes that are imaginary or under 0.1 THz are left out of the sums, and take their entropy with them. So the fit uses the longest run of volumes round the static one in which a real lowest mode keeps a third of its frequency, the share that is left out changes by under 0.05%, the cell relaxed, and the results lie on smooth curves.

The static energy is fitted by a third-order Birch–Murnaghan curve, which gives the calculated pressures within 0.01 GPa, and the phonons' free energy by a parabola, which misses it at 300 K by at most 0.063 meV per atom. Their sum F is least at the equilibrium volume. There B = V·∂²F/∂V², α = (∂s/∂V)/B with s the entropy, and Cp = Cv + T·V·B·α².

| T (K) | Volume (Å³/atom) | B (GPa) | α volume (10⁻⁶/K) | The same to first order | Cp (J/(K mol of atoms)) |
| --- | --- | --- | --- | --- | --- |
| 0 | 29.7883 | 27.7 | 0.0 | 0.0 | 0.000 |
| 50 | 29.8162 | 27.5 | 42.7 | 42.6 | 12.203 |
| 75 | 29.8543 | 27.2 | 58.0 | 57.1 | 16.526 |
| 100 | 29.9016 | 26.9 | 67.7 | 65.9 | 19.263 |
| 125 | 29.9544 | 26.7 | 74.1 | 71.3 | 21.043 |
| 150 | 30.0119 | 26.4 | 78.7 | 74.8 | 22.247 |
| 200 | 30.1353 | 25.7 | 85.0 | 78.8 | 23.733 |
| 250 | 30.2673 | 25.1 | 89.6 | 80.9 | 24.622 |
| 300 | 30.4063 | 24.5 | 93.4 | 82.1 | 25.248 |
| 350 | 30.5515 | 23.8 | 97.0 | 82.8 | 25.748 |
| 400 | 30.7029 | 23.2 | 100.5 | 83.3 | 26.188 |
| 450 | 30.8605 | 22.5 | 104.1 | 83.7 | 26.602 |
| 500 | 31.0243 | 21.8 | 107.9 | 83.9 | 27.011 |
| 600 | 31.3737 | 20.5 | 116.2 | 84.3 | 27.866 |

By 700 K the least free energy has left the volumes in the fit, and no value is given.

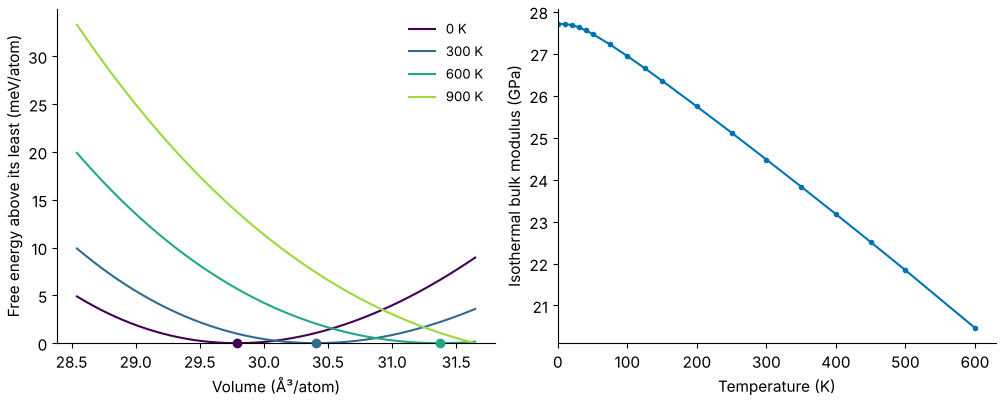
The fitted quasi-harmonic free energy of S1117 against volume, each curve measured from its own lowest value, with a dot on each minimum that lies inside the range (left). The bulk modulus is the curvature at the minimum (right).

#### Error bars

The first-order calculation was repeated with a supercell of 120 atoms, a mesh of 6×6×4 and strains of ±1.0%. Its lowest mode is 0.12 THz. At 300 K the two runs give the following.

| Run | α along a (10⁻⁶/K) | along b | along c | α volume | γ = αBV/Cv | Static B (GPa) | Cp (J/(K mol of atoms)) | Entropy (J/(K mol of atoms)) |
| --- | --- | --- | --- | --- | --- | --- | --- | --- |
| Main | 30.06 | 24.06 | 32.98 | 82.10 | 1.72 | 28.31 | 25.08 | 43.72 |
| Repeated | 28.35 | 19.67 | 42.56 | 83.65 | 1.76 | 28.29 | 25.16 | 43.80 |

The fit over volume was repeated without an outer volume.

| Fit | B (GPa) | α volume (10⁻⁶/K) |
| --- | --- | --- |
| All volumes | 24.48 | 93.41 |
| Without the smallest | 24.59 | 93.02 |
| Without the largest | 24.69 | 92.03 |

| Value | Source | Arithmetic | Change |
| --- | --- | --- | --- |
| Volume expansion, first order (10⁻⁶/K) | supercell, mesh and strain | 83.65 − 82.10 | 1.55 |
| Volume expansion, first order (10⁻⁶/K) | the two theories | 93.41 − 82.10 | 11.31 |
| Volume expansion, quasi-harmonic over volume (10⁻⁶/K) | the two theories | 82.10 − 93.41 | −11.31 |
| Volume expansion, quasi-harmonic over volume (10⁻⁶/K) | the fit's range | 92.03 − 93.41 | −1.38 |
| Grüneisen parameter, αBV/Cv | supercell, mesh and strain | 1.76 − 1.72 | 0.04 |
| Grüneisen parameter, αBV/Cv | the two theories | 11.31 × 0.0210, which is BV/Cv in 10⁶ K | 0.24 |
| Cp (J/(K mol of atoms)) | supercell, mesh and strain | 25.16 − 25.08 | 0.08 |
| Cp (J/(K mol of atoms)) | the expansion's bar | 2 × 11.42/82.10 × 1.07, which is Cp − Cv | 0.30 |
| Vibrational entropy (J/(K mol of atoms)) | supercell, mesh and strain | 43.80 − 43.72 | 0.08 |
| Static bulk modulus (GPa) | supercell, mesh and strain | 28.29 − 28.31 | −0.02 |
| Bulk modulus, quasi-harmonic over volume (GPa) | the fit's range | 24.69 − 24.48 | 0.21 |

A value's bar is the root of the sum of the squares of its changes, and at least one in the last place that is printed.

### The polymorph's values

| At 300 K | Value | Error bar | The bar covers |
| --- | --- | --- | --- |
| Volume expansion, first order (10⁻⁶/K) | 82.1 | ±11.4 | supercell, mesh and strain; the two theories |
| Volume expansion, quasi-harmonic over volume (10⁻⁶/K) | 93.4 | ±11.4 | the two theories; the fit's range |
| Grüneisen parameter, αBV/Cv | 1.72 | ±0.24 | supercell, mesh and strain; the two theories |
| Cp (J/(K mol of atoms)) | 25.08 | ±0.31 | supercell, mesh and strain; the expansion's bar |
| Vibrational entropy (J/(K mol of atoms)) | 43.72 | ±0.08 | supercell, mesh and strain |
| Static bulk modulus (GPa) | 28.3 | ±0.1 | supercell, mesh and strain |
| Bulk modulus, quasi-harmonic over volume (GPa) | 24.5 | ±0.2 | the fit's range |
| Cp (J/(g K)) | 0.461 | ±0.006 | supercell, mesh and strain; the expansion's bar |
| Debye temperature of the hot limit, from the mean square frequency (K) | 267 | not calculated | nothing |

The linear expansion of S1117 at 300 K, to first order and in 10⁻⁶/K, is:

| Run | Along a | Along b | Along c | Least principal value | Middle | Greatest |
| --- | --- | --- | --- | --- | --- | --- |
| Main | 30.1 | 24.1 | 33.0 | 12.0 | 30.0 | 40.1 |
| Repeated with other settings | 28.3 | 19.7 | 42.6 | 7.8 | 20.9 | 55.0 |

As a test, six supercells were drawn from the harmonic phonons' own distribution of displacements, with zero-point motion. This is the rms force that the harmonic constants miss in them, as a share of the whole, at the first of 100, 300 and 600 K where it passes 40%. A large share need not shift an element's mean frequency much.

| T (K) | All atoms of S1117 | Cl | Ca | Rb | Sr | Cd |
| --- | --- | --- | --- | --- | --- | --- |
| 100 | 28% | 27% | 23% | 47% | 22% | 27% |
| 300 | 63% | 61% | 36% | 83% | 34% | 42% |

No bar covers anharmonicity beyond the quasi-harmonic level or the functional's error. The two runs' linear values differ by over half of their range, so the anisotropy isn't resolved. With the force constants interpolated between the supercell's own wave vectors, S1117 has imaginary modes down to 0.13i THz, which are left out of any sum that meets them. At q = (0, 0, 1/2) in the conventional cell's reciprocal axes, interpolation gives 0.13i THz, and a supercell that holds that wave vector gives 0.20 THz. So that mode is an artefact of the interpolation. In S1117 63% of the rms force at 300 K isn't harmonic, so its values at that temperature and above are rough. For Rb in S1117 47% of the rms force isn't harmonic at 100 K, so that element's motion is rough from there. No separate long-range electric term is added to the phonons, so the splitting of longitudinal from transverse optical modes is missing at Γ and rough near it. Values above room temperature assume that the phase survives.

## Thermal conductivity of the lattice of polymorph S1117

The phonons here are calculated in the learned interatomic potential that was used for the structure search.

Phonons carry heat in two ways. Each mode travels as a particle until it is scattered, which gives κ = Σ c·v·v·τ/V from its heat capacity c, group velocity v and lifetime τ. Where branches lie closer together than their widths, heat also passes between them like a wave. That second part, the coherence, comes from the terms of the Green–Kubo formula that join two different branches at one wave vector, each weighted by a Lorentzian of their difference in frequency with the sum of their widths. It is negligible in simple crystals, but its share grows with temperature, and it can dominate in large or soft cells. Both need the modes' widths, and so the cubic part of the energy.

### Polymorph S1117

The structure (60 atoms in the primitive cell) is at rest in the potential, and its harmonic constants come from a supercell of 300 atoms.

#### How anharmonic it is

Six supercells were drawn at each temperature from the harmonic phonons' own distribution of displacements, with zero-point motion and without modes under 0.3 THz. The measure is the rms of the force that the harmonic constants miss, over the rms of the whole force. Perturbation theory is taken here to be rough where that passes 0.4.

| T (K) | All atoms | Cl | Ca | Rb | Sr | Cd |
| --- | --- | --- | --- | --- | --- | --- |
| 100 | 0.283 | 0.268 | 0.230 | 0.473 | 0.219 | 0.270 |
| 300 | 0.630 | 0.608 | 0.359 | 0.832 | 0.340 | 0.417 |
| 600 | 0.909 | 0.907 | 0.436 | 0.956 | 0.422 | 0.549 |

#### Third-order force constants

Each atom of the primitive cell was moved by ±0.03 Å along each axis, together with each atom within 6.76 Å of it, in a supercell of 120 atoms. That took 98,280 supercells. From the force F on a third atom, Φ = −[F(+,+) − F(+,−) − F(−,+) + F(−,−)]/(4h²), where h is the step. The constants were kept for the 64,896 ordered sets of three atoms, the first in the primitive cell, that all lie within that range of one another. They should not depend on the order of the three, and averaging over the orders changed them by 2.24%. They should also sum to zero over any one atom, since moving the whole crystal costs nothing. The cut-off breaks that rule slightly, and restoring it changed them by 1.03%.

#### Widths

A mode decays into two others, or merges with one, at a rate given by the golden rule, and its width is that rate over 2π. The sum runs over a mesh of 75 wave vectors, of which 38 are distinct, with tetrahedra for the conservation of energy. Natural isotopes add a width that doesn't depend on temperature. Widths here are full widths in THz, and a lifetime is τ = 1/(2π × width). These are the optical modes at Γ. The rule fails for a mode that is wider than its frequency, and overstates the isotopes' width in a flat branch. No separate long-range electric term is added to the phonons, so the splitting of longitudinal from transverse optical modes is missing at Γ and rough near it.

| Mode | THz | Width at 100 K | 300 K | 600 K | From isotopes | Lifetime at 300 K (ps) |
| --- | --- | --- | --- | --- | --- | --- |
| 4 | 0.39 | overdamped | overdamped | overdamped | 0.0000 | overdamped |
| 5 | 0.50 | overdamped | overdamped | overdamped | 0.0000 | overdamped |
| 6 | 0.68 | 0.2491 | overdamped | overdamped | 0.0000 | overdamped |
| 7 | 0.77 | 0.2655 | overdamped | overdamped | 0.0001 | overdamped |
| 8 | 0.78 | 0.1841 | 0.5626 | overdamped | 0.0001 | 0.283 |
| 9 | 0.88 | 0.3842 | overdamped | overdamped | 0.0001 | overdamped |
| 10 | 0.90 | 0.1333 | 0.4097 | 0.8213 | 0.0001 | 0.388 |
| 11 | 0.96 | 0.1791 | 0.5492 | overdamped | 0.0001 | 0.290 |
| 12 | 1.00 | 0.1876 | 0.5726 | overdamped | 0.0001 | 0.278 |
| 13 | 1.05 | 0.2131 | 0.6518 | overdamped | 0.0002 | 0.244 |
| 14 | 1.08 | 0.0838 | 0.2609 | 0.5239 | 0.0002 | 0.609 |
| 15 | 1.13 | 0.1939 | 0.5929 | overdamped | 0.0002 | 0.268 |
| 16 | 1.15 | 0.1524 | 0.4688 | 0.9401 | 0.0002 | 0.339 |
| 17 | 1.19 | 0.1584 | 0.4881 | 0.9788 | 0.0003 | 0.326 |
| 18 | 1.22 | 0.1692 | 0.5209 | 1.0446 | 0.0002 | 0.305 |
| 19 | 1.24 | 0.1535 | 0.4717 | 0.9459 | 0.0003 | 0.337 |
| 20 | 1.27 | 0.1800 | 0.5519 | 1.1062 | 0.0002 | 0.288 |
| 21 | 1.30 | 0.2226 | 0.6799 | overdamped | 0.0005 | 0.234 |
| 22 | 1.33 | 0.2277 | 0.6927 | overdamped | 0.0002 | 0.230 |
| 23 | 1.34 | 0.1460 | 0.4479 | 0.8978 | 0.0002 | 0.355 |
| 24 | 1.35 | 0.1921 | 0.5872 | 1.1766 | 0.0003 | 0.271 |
| 25 | 1.37 | 0.1435 | 0.4415 | 0.8854 | 0.0003 | 0.360 |
| 26 | 1.40 | 0.1423 | 0.4379 | 0.8781 | 0.0004 | 0.363 |
| 27 | 1.44 | 0.1697 | 0.5212 | 1.0449 | 0.0002 | 0.305 |
| 28 | 1.46 | 0.1131 | 0.3493 | 0.7008 | 0.0003 | 0.455 |
| 29 | 1.48 | 0.1619 | 0.4979 | 0.9983 | 0.0002 | 0.320 |
| 30 | 1.50 | 0.2630 | 0.7987 | overdamped | 0.0006 | 0.199 |
| 31 | 1.51 | 0.1385 | 0.4272 | 0.8570 | 0.0002 | 0.372 |
| 32 | 1.53 | 0.2229 | 0.6794 | 1.3610 | 0.0003 | 0.234 |
| 33 | 1.56 | 0.1782 | 0.5435 | 1.0889 | 0.0003 | 0.293 |
| 34 | 1.58 | 0.1555 | 0.4763 | 0.9547 | 0.0005 | 0.334 |
| 35 | 1.62 | 0.1576 | 0.4841 | 0.9705 | 0.0003 | 0.329 |
| 36 | 1.63 | 0.2047 | 0.6253 | 1.2529 | 0.0004 | 0.254 |
| 37 | 1.66 | 0.1943 | 0.5978 | 1.1989 | 0.0005 | 0.266 |
| 38 | 1.70 | 0.1227 | 0.3794 | 0.7613 | 0.0004 | 0.419 |
| 39 | 1.71 | 0.1313 | 0.4025 | 0.8069 | 0.0004 | 0.395 |
| 40 | 1.73 | 0.1727 | 0.5312 | 1.0653 | 0.0005 | 0.299 |
| 41 | 1.76 | 0.1426 | 0.4394 | 0.8815 | 0.0005 | 0.362 |
| 42 | 1.79 | 0.1847 | 0.5660 | 1.1346 | 0.0005 | 0.281 |
| 43 | 1.82 | 0.1589 | 0.4859 | 0.9737 | 0.0004 | 0.327 |
| 44 | 1.83 | 0.1286 | 0.3991 | 0.8011 | 0.0006 | 0.398 |
| 45 | 1.87 | 0.2464 | 0.7485 | 1.4990 | 0.0006 | 0.212 |
| 46 | 1.89 | 0.1296 | 0.3989 | 0.8000 | 0.0005 | 0.399 |
| 47 | 1.91 | 0.1040 | 0.3206 | 0.6431 | 0.0004 | 0.496 |
| 48 | 1.93 | 0.1935 | 0.5875 | 1.1766 | 0.0005 | 0.271 |
| 49 | 1.96 | 0.2278 | 0.6963 | 1.3954 | 0.0008 | 0.228 |
| 50 | 1.98 | 0.2213 | 0.6744 | 1.3511 | 0.0011 | 0.236 |
| 51 | 2.01 | 0.1407 | 0.4296 | 0.8610 | 0.0006 | 0.370 |
| 52 | 2.02 | 0.0883 | 0.2729 | 0.5476 | 0.0007 | 0.582 |
| 53 | 2.06 | 0.1971 | 0.6024 | 1.2072 | 0.0009 | 0.264 |
| 54 | 2.07 | 0.1587 | 0.4850 | 0.9720 | 0.0010 | 0.328 |
| 55 | 2.09 | 0.2247 | 0.6836 | 1.3695 | 0.0010 | 0.232 |
| 56 | 2.11 | 0.1901 | 0.5804 | 1.1630 | 0.0011 | 0.274 |
| 57 | 2.17 | 0.1324 | 0.4061 | 0.8141 | 0.0008 | 0.391 |
| 58 | 2.20 | 0.1908 | 0.5810 | 1.1641 | 0.0009 | 0.274 |
| 59 | 2.20 | 0.1951 | 0.5954 | 1.1931 | 0.0011 | 0.267 |
| 60 | 2.21 | 0.1534 | 0.4700 | 0.9425 | 0.0009 | 0.338 |
| 61 | 2.26 | 0.2562 | 0.7748 | 1.5512 | 0.0013 | 0.205 |
| 62 | 2.31 | 0.1628 | 0.5010 | 1.0050 | 0.0021 | 0.316 |
| 63 | 2.36 | 0.2002 | 0.6104 | 1.2232 | 0.0013 | 0.260 |
| 64 | 2.38 | 0.2161 | 0.6567 | 1.3154 | 0.0018 | 0.242 |
| 65 | 2.42 | 0.2050 | 0.6219 | 1.2456 | 0.0026 | 0.255 |
| 66 | 2.45 | 0.1950 | 0.5924 | 1.1867 | 0.0016 | 0.268 |
| 67 | 2.48 | 0.1725 | 0.5251 | 1.0520 | 0.0016 | 0.302 |
| 68 | 2.49 | 0.1838 | 0.5583 | 1.1184 | 0.0015 | 0.284 |
| 69 | 2.50 | 0.1601 | 0.4859 | 0.9733 | 0.0017 | 0.326 |
| 70 | 2.51 | 0.2497 | 0.7512 | 1.5032 | 0.0024 | 0.211 |
| 71 | 2.57 | 0.2014 | 0.6106 | 1.2227 | 0.0024 | 0.260 |
| 72 | 2.58 | 0.1674 | 0.5086 | 1.0188 | 0.0027 | 0.311 |
| 73 | 2.62 | 0.1578 | 0.4820 | 0.9662 | 0.0014 | 0.329 |
| 74 | 2.67 | 0.2085 | 0.6307 | 1.2628 | 0.0016 | 0.252 |
| 75 | 2.72 | 0.1412 | 0.4305 | 0.8628 | 0.0032 | 0.367 |
| 76 | 2.74 | 0.1995 | 0.6007 | 1.2023 | 0.0030 | 0.264 |
| 77 | 2.78 | 0.1437 | 0.4393 | 0.8807 | 0.0025 | 0.360 |
| 78 | 2.80 | 0.1946 | 0.5912 | 1.1843 | 0.0025 | 0.268 |
| 79 | 2.83 | 0.1418 | 0.4305 | 0.8626 | 0.0035 | 0.367 |
| 80 | 2.84 | 0.1696 | 0.5152 | 1.0322 | 0.0033 | 0.307 |
| 81 | 2.89 | 0.1971 | 0.5961 | 1.1937 | 0.0027 | 0.266 |
| 82 | 2.90 | 0.1483 | 0.4488 | 0.8988 | 0.0026 | 0.353 |
| 83 | 2.94 | 0.1649 | 0.4988 | 0.9988 | 0.0034 | 0.317 |
| 84 | 2.98 | 0.1683 | 0.5091 | 1.0195 | 0.0040 | 0.310 |
| 85 | 3.00 | 0.1628 | 0.4923 | 0.9858 | 0.0038 | 0.321 |
| 86 | 3.02 | 0.1228 | 0.3735 | 0.7485 | 0.0020 | 0.424 |
| 87 | 3.04 | 0.1613 | 0.4912 | 0.9844 | 0.0033 | 0.322 |
| 88 | 3.06 | 0.1753 | 0.5260 | 1.0525 | 0.0041 | 0.300 |
| 89 | 3.08 | 0.1753 | 0.5279 | 1.0565 | 0.0041 | 0.299 |
| 90 | 3.09 | 0.1669 | 0.5032 | 1.0073 | 0.0033 | 0.314 |
| 91 | 3.11 | 0.1554 | 0.4715 | 0.9445 | 0.0041 | 0.335 |
| 92 | 3.15 | 0.1485 | 0.4514 | 0.9044 | 0.0043 | 0.349 |
| 93 | 3.16 | 0.1426 | 0.4318 | 0.8650 | 0.0029 | 0.366 |
| 94 | 3.18 | 0.1587 | 0.4810 | 0.9636 | 0.0033 | 0.329 |
| 95 | 3.22 | 0.1685 | 0.5069 | 1.0147 | 0.0030 | 0.312 |
| 96 | 3.24 | 0.1406 | 0.4254 | 0.8520 | 0.0030 | 0.372 |
| 97 | 3.28 | 0.1407 | 0.4240 | 0.8488 | 0.0036 | 0.372 |
| 98 | 3.30 | 0.1466 | 0.4402 | 0.8808 | 0.0030 | 0.359 |
| 99 | 3.30 | 0.1609 | 0.4829 | 0.9662 | 0.0040 | 0.327 |
| 100 | 3.33 | 0.1485 | 0.4472 | 0.8952 | 0.0035 | 0.353 |
| 101 | 3.36 | 0.1273 | 0.3832 | 0.7671 | 0.0036 | 0.411 |
| 102 | 3.38 | 0.1510 | 0.4546 | 0.9101 | 0.0039 | 0.347 |
| 103 | 3.42 | 0.1493 | 0.4458 | 0.8916 | 0.0055 | 0.353 |
| 104 | 3.45 | 0.1352 | 0.4045 | 0.8092 | 0.0043 | 0.389 |
| 105 | 3.49 | 0.1440 | 0.4355 | 0.8724 | 0.0053 | 0.361 |
| 106 | 3.50 | 0.1799 | 0.5382 | 1.0766 | 0.0038 | 0.294 |
| 107 | 3.56 | 0.1406 | 0.4197 | 0.8395 | 0.0034 | 0.376 |
| 108 | 3.59 | 0.1694 | 0.5005 | 0.9999 | 0.0032 | 0.316 |
| 109 | 3.63 | 0.1381 | 0.4149 | 0.8305 | 0.0030 | 0.381 |
| 110 | 3.66 | 0.1099 | 0.3341 | 0.6697 | 0.0043 | 0.470 |
| 111 | 3.71 | 0.1456 | 0.4299 | 0.8590 | 0.0063 | 0.365 |
| 112 | 3.73 | 0.1511 | 0.4499 | 0.8997 | 0.0044 | 0.350 |
| 113 | 3.77 | 0.1390 | 0.4124 | 0.8245 | 0.0057 | 0.381 |
| 114 | 3.79 | 0.1341 | 0.4008 | 0.8019 | 0.0042 | 0.393 |
| 115 | 3.85 | 0.1460 | 0.4327 | 0.8649 | 0.0044 | 0.364 |
| 116 | 3.88 | 0.1445 | 0.4262 | 0.8514 | 0.0085 | 0.366 |
| 117 | 3.92 | 0.1360 | 0.4022 | 0.8037 | 0.0069 | 0.389 |
| 118 | 3.97 | 0.1479 | 0.4417 | 0.8836 | 0.0034 | 0.358 |
| 119 | 4.00 | 0.1505 | 0.4420 | 0.8828 | 0.0051 | 0.356 |
| 120 | 4.03 | 0.1295 | 0.3813 | 0.7618 | 0.0050 | 0.412 |
| 121 | 4.07 | 0.1425 | 0.4224 | 0.8444 | 0.0077 | 0.370 |
| 122 | 4.11 | 0.1539 | 0.4509 | 0.9001 | 0.0135 | 0.343 |
| 123 | 4.17 | 0.1483 | 0.4358 | 0.8704 | 0.0096 | 0.357 |
| 124 | 4.21 | 0.1356 | 0.3962 | 0.7908 | 0.0091 | 0.393 |
| 125 | 4.27 | 0.1505 | 0.4481 | 0.8963 | 0.0081 | 0.349 |
| 126 | 4.31 | 0.1360 | 0.4035 | 0.8066 | 0.0104 | 0.385 |
| 127 | 4.33 | 0.1205 | 0.3576 | 0.7151 | 0.0084 | 0.435 |
| 128 | 4.41 | 0.0888 | 0.2696 | 0.5406 | 0.0157 | 0.558 |
| 129 | 4.48 | 0.2644 | 0.8229 | 1.6545 | 0.0030 | 0.193 |
| 130 | 4.51 | 0.1244 | 0.3743 | 0.7497 | 0.0014 | 0.424 |
| 131 | 4.64 | 0.1295 | 0.3855 | 0.7714 | 0.0025 | 0.410 |
| 132 | 4.66 | 0.1103 | 0.3279 | 0.6560 | 0.0080 | 0.474 |
| 133 | 4.81 | 0.1571 | 0.4629 | 0.9250 | 0.0012 | 0.343 |
| 134 | 4.85 | 0.1230 | 0.3606 | 0.7202 | 0.0064 | 0.434 |
| 135 | 4.96 | 0.1472 | 0.4331 | 0.8652 | 0.0046 | 0.364 |
| 136 | 5.24 | 0.2214 | 0.6684 | 1.3397 | 0.0056 | 0.236 |
| 137 | 5.43 | 0.1218 | 0.3607 | 0.7213 | 0.0035 | 0.437 |
| 138 | 5.52 | 0.1244 | 0.3687 | 0.7374 | 0.0038 | 0.427 |
| 139 | 5.57 | 0.1222 | 0.3660 | 0.7330 | 0.0034 | 0.431 |
| 140 | 5.62 | 0.1286 | 0.3916 | 0.7857 | 0.0062 | 0.400 |
| 141 | 5.66 | 0.1261 | 0.3603 | 0.7175 | 0.0047 | 0.436 |
| 142 | 5.80 | 0.1266 | 0.3706 | 0.7403 | 0.0136 | 0.414 |
| 143 | 5.83 | 0.1127 | 0.3192 | 0.6350 | 0.0042 | 0.492 |
| 144 | 5.95 | 0.1355 | 0.4055 | 0.8121 | 0.0062 | 0.387 |
| 145 | 5.99 | 0.1282 | 0.3893 | 0.7806 | 0.0063 | 0.402 |
| 146 | 6.08 | 0.2649 | 0.7589 | 1.5121 | 0.0240 | 0.203 |
| 147 | 6.15 | 0.1098 | 0.3273 | 0.6549 | 0.0033 | 0.481 |
| 148 | 6.23 | 0.0990 | 0.2873 | 0.5732 | 0.0110 | 0.533 |
| 149 | 6.24 | 0.1885 | 0.5418 | 1.0798 | 0.0158 | 0.285 |
| 150 | 6.33 | 0.1144 | 0.3316 | 0.6614 | 0.0035 | 0.475 |
| 151 | 6.34 | 0.2253 | 0.6414 | 1.2771 | 0.0112 | 0.244 |
| 152 | 6.76 | 0.1162 | 0.3383 | 0.6752 | 0.0182 | 0.446 |
| 153 | 6.80 | 0.1416 | 0.3966 | 0.7881 | 0.1333 | 0.300 |
| 154 | 6.86 | 0.1235 | 0.3531 | 0.7033 | 0.0186 | 0.428 |
| 155 | 6.89 | 0.1451 | 0.4072 | 0.8093 | 0.0541 | 0.345 |
| 156 | 6.95 | 0.0848 | 0.2438 | 0.4858 | 0.0056 | 0.638 |
| 157 | 7.13 | 0.1025 | 0.2959 | 0.5900 | 0.0197 | 0.504 |
| 158 | 7.17 | 0.1230 | 0.3498 | 0.6962 | 0.0215 | 0.429 |
| 159 | 7.20 | 0.0901 | 0.2530 | 0.5029 | 0.0081 | 0.610 |
| 160 | 7.31 | 0.1385 | 0.3940 | 0.7840 | 0.0137 | 0.390 |
| 161 | 7.46 | 0.0889 | 0.2555 | 0.5090 | 0.0419 | 0.535 |
| 162 | 7.51 | 0.0985 | 0.2759 | 0.5480 | 0.0234 | 0.532 |
| 163 | 7.62 | 0.1249 | 0.3481 | 0.6910 | 0.0202 | 0.432 |
| 164 | 7.63 | 0.1251 | 0.3487 | 0.6925 | 0.0184 | 0.434 |
| 165 | 7.66 | 0.1040 | 0.2854 | 0.5655 | 0.0365 | 0.494 |
| 166 | 7.67 | 0.1731 | 0.4840 | 0.9613 | 0.0715 | 0.287 |
| 167 | 7.72 | 0.0594 | 0.1656 | 0.3288 | 0.0314 | 0.808 |
| 168 | 7.80 | 0.1232 | 0.3403 | 0.6750 | 0.0109 | 0.453 |
| 169 | 7.86 | 0.1200 | 0.3306 | 0.6554 | 0.0150 | 0.461 |
| 170 | 7.93 | 0.1342 | 0.3614 | 0.7144 | 0.0154 | 0.422 |
| 171 | 7.97 | 0.1635 | 0.4351 | 0.8590 | 0.0283 | 0.343 |
| 172 | 8.02 | 0.1635 | 0.4495 | 0.8907 | 0.0128 | 0.344 |
| 173 | 8.05 | 0.1253 | 0.3468 | 0.6878 | 0.0250 | 0.428 |
| 174 | 8.14 | 0.1022 | 0.2704 | 0.5337 | 0.0324 | 0.526 |
| 175 | 8.19 | 0.1390 | 0.3667 | 0.7231 | 0.0221 | 0.409 |
| 176 | 8.24 | 0.1715 | 0.4607 | 0.9105 | 0.0258 | 0.327 |
| 177 | 8.37 | 0.1636 | 0.4224 | 0.8307 | 0.0130 | 0.366 |
| 178 | 8.46 | 0.1705 | 0.4406 | 0.8666 | 0.0173 | 0.348 |
| 179 | 8.61 | 0.1809 | 0.4607 | 0.9044 | 0.0146 | 0.335 |
| 180 | 8.79 | 0.0781 | 0.2112 | 0.4175 | 0.0071 | 0.729 |

Over the whole mesh at 300 K, with the branches numbered by frequency and the means weighted by heat capacity:

| Branch | Mean THz | Heat capacity (kJ/(m³ K)) | Mean speed (km/s) | Mean width (THz) | Particle conductivity (mW/(m K)) |
| --- | --- | --- | --- | --- | --- |
| 1 | 0.37 | 7.7 | 0.612 | overdamped | 0.5 |
| 2 | 0.49 | 7.7 | 0.746 | overdamped | 1.1 |
| 3 | 0.59 | 7.7 | 0.684 | overdamped | 0.6 |
| 4 | 0.66 | 7.8 | 0.716 | overdamped | 0.5 |
| 5 | 0.74 | 7.8 | 0.485 | 0.6124 | 0.3 |
| 6 | 0.80 | 7.8 | 0.395 | 0.6087 | 0.3 |
| 7 | 0.84 | 7.8 | 0.356 | 0.5432 | 0.2 |
| 8 | 0.88 | 7.8 | 0.376 | 0.5411 | 0.1 |
| 9 | 0.91 | 7.8 | 0.304 | 0.5712 | 0.1 |
| 10 | 0.95 | 7.8 | 0.345 | 0.5628 | 0.2 |
| 11 | 0.99 | 7.8 | 0.381 | 0.5138 | 0.4 |
| 12 | 1.02 | 7.8 | 0.283 | 0.5424 | 0.1 |
| 13 | 1.05 | 7.8 | 0.210 | 0.5146 | 0.0 |
| 14 | 1.08 | 7.8 | 0.237 | 0.5231 | 0.1 |
| 15 | 1.11 | 7.8 | 0.215 | 0.5171 | 0.0 |
| 16 | 1.13 | 7.8 | 0.231 | 0.4960 | 0.1 |
| 17 | 1.16 | 7.8 | 0.228 | 0.5027 | 0.1 |
| 18 | 1.19 | 7.8 | 0.207 | 0.4736 | 0.0 |
| 19 | 1.21 | 7.8 | 0.210 | 0.5020 | 0.0 |
| 20 | 1.23 | 7.8 | 0.238 | 0.4958 | 0.1 |
| 21 | 1.26 | 7.8 | 0.227 | 0.5034 | 0.1 |
| 22 | 1.29 | 7.8 | 0.216 | 0.5103 | 0.0 |
| 23 | 1.31 | 7.8 | 0.198 | 0.5315 | 0.0 |
| 24 | 1.34 | 7.8 | 0.218 | 0.5358 | 0.0 |
| 25 | 1.37 | 7.7 | 0.194 | 0.5347 | 0.0 |
| 26 | 1.40 | 7.7 | 0.238 | 0.5582 | 0.1 |
| 27 | 1.43 | 7.7 | 0.210 | 0.5276 | 0.0 |
| 28 | 1.45 | 7.7 | 0.221 | 0.5342 | 0.0 |
| 29 | 1.47 | 7.7 | 0.220 | 0.5424 | 0.0 |
| 30 | 1.50 | 7.7 | 0.211 | 0.5425 | 0.0 |
| 31 | 1.52 | 7.7 | 0.258 | 0.5706 | 0.1 |
| 32 | 1.55 | 7.7 | 0.212 | 0.5560 | 0.0 |
| 33 | 1.57 | 7.7 | 0.222 | 0.5236 | 0.1 |
| 34 | 1.60 | 7.7 | 0.223 | 0.5618 | 0.0 |
| 35 | 1.62 | 7.7 | 0.225 | 0.5544 | 0.0 |
| 36 | 1.65 | 7.7 | 0.231 | 0.5591 | 0.0 |
| 37 | 1.67 | 7.7 | 0.206 | 0.5961 | 0.0 |
| 38 | 1.70 | 7.7 | 0.218 | 0.5640 | 0.0 |
| 39 | 1.73 | 7.7 | 0.215 | 0.5673 | 0.0 |
| 40 | 1.76 | 7.7 | 0.224 | 0.6183 | 0.0 |
| 41 | 1.79 | 7.7 | 0.215 | 0.6251 | 0.0 |
| 42 | 1.82 | 7.7 | 0.261 | 0.6184 | 0.1 |
| 43 | 1.85 | 7.7 | 0.272 | 0.6086 | 0.1 |
| 44 | 1.88 | 7.7 | 0.300 | 0.6265 | 0.1 |
| 45 | 1.91 | 7.7 | 0.346 | 0.5911 | 0.1 |
| 46 | 1.93 | 7.7 | 0.335 | 0.6101 | 0.1 |
| 47 | 1.96 | 7.7 | 0.323 | 0.5910 | 0.1 |
| 48 | 1.99 | 7.7 | 0.293 | 0.5992 | 0.1 |
| 49 | 2.01 | 7.7 | 0.292 | 0.5928 | 0.1 |
| 50 | 2.04 | 7.7 | 0.327 | 0.6039 | 0.1 |
| 51 | 2.07 | 7.7 | 0.305 | 0.5822 | 0.1 |
| 52 | 2.09 | 7.7 | 0.350 | 0.5792 | 0.1 |
| 53 | 2.12 | 7.7 | 0.334 | 0.5828 | 0.1 |
| 54 | 2.15 | 7.7 | 0.396 | 0.5608 | 0.1 |
| 55 | 2.18 | 7.7 | 0.367 | 0.5775 | 0.1 |
| 56 | 2.20 | 7.7 | 0.352 | 0.5740 | 0.1 |
| 57 | 2.23 | 7.7 | 0.390 | 0.5559 | 0.1 |
| 58 | 2.25 | 7.7 | 0.390 | 0.5557 | 0.1 |
| 59 | 2.28 | 7.7 | 0.342 | 0.5652 | 0.1 |
| 60 | 2.31 | 7.7 | 0.349 | 0.5691 | 0.1 |
| 61 | 2.34 | 7.7 | 0.332 | 0.5560 | 0.1 |
| 62 | 2.37 | 7.7 | 0.322 | 0.5726 | 0.1 |
| 63 | 2.40 | 7.7 | 0.324 | 0.5586 | 0.1 |
| 64 | 2.43 | 7.7 | 0.319 | 0.5698 | 0.1 |
| 65 | 2.46 | 7.7 | 0.285 | 0.5731 | 0.1 |
| 66 | 2.49 | 7.7 | 0.324 | 0.5551 | 0.1 |
| 67 | 2.52 | 7.7 | 0.297 | 0.5520 | 0.1 |
| 68 | 2.54 | 7.7 | 0.285 | 0.5516 | 0.1 |
| 69 | 2.57 | 7.7 | 0.330 | 0.5316 | 0.1 |
| 70 | 2.60 | 7.7 | 0.301 | 0.5348 | 0.1 |
| 71 | 2.63 | 7.7 | 0.355 | 0.5379 | 0.1 |
| 72 | 2.65 | 7.7 | 0.398 | 0.5176 | 0.2 |
| 73 | 2.68 | 7.7 | 0.297 | 0.5016 | 0.1 |
| 74 | 2.71 | 7.7 | 0.323 | 0.5158 | 0.1 |
| 75 | 2.74 | 7.7 | 0.301 | 0.5216 | 0.1 |
| 76 | 2.78 | 7.7 | 0.312 | 0.5278 | 0.1 |
| 77 | 2.81 | 7.7 | 0.280 | 0.5192 | 0.1 |
| 78 | 2.83 | 7.6 | 0.257 | 0.5067 | 0.1 |
| 79 | 2.86 | 7.6 | 0.265 | 0.4908 | 0.1 |
| 80 | 2.89 | 7.6 | 0.256 | 0.4752 | 0.1 |
| 81 | 2.92 | 7.6 | 0.243 | 0.4816 | 0.1 |
| 82 | 2.94 | 7.6 | 0.231 | 0.4762 | 0.1 |
| 83 | 2.97 | 7.6 | 0.219 | 0.4649 | 0.1 |
| 84 | 2.99 | 7.6 | 0.212 | 0.4787 | 0.0 |
| 85 | 3.02 | 7.6 | 0.203 | 0.4605 | 0.0 |
| 86 | 3.04 | 7.6 | 0.196 | 0.4702 | 0.0 |
| 87 | 3.06 | 7.6 | 0.212 | 0.4740 | 0.0 |
| 88 | 3.09 | 7.6 | 0.203 | 0.4713 | 0.0 |
| 89 | 3.11 | 7.6 | 0.182 | 0.4556 | 0.0 |
| 90 | 3.13 | 7.6 | 0.168 | 0.4625 | 0.0 |
| 91 | 3.15 | 7.6 | 0.190 | 0.4826 | 0.0 |
| 92 | 3.18 | 7.6 | 0.221 | 0.4755 | 0.1 |
| 93 | 3.21 | 7.6 | 0.246 | 0.4618 | 0.1 |
| 94 | 3.24 | 7.6 | 0.214 | 0.4585 | 0.0 |
| 95 | 3.26 | 7.6 | 0.249 | 0.4752 | 0.1 |
| 96 | 3.29 | 7.6 | 0.255 | 0.4587 | 0.1 |
| 97 | 3.32 | 7.6 | 0.225 | 0.4637 | 0.1 |
| 98 | 3.35 | 7.6 | 0.257 | 0.4440 | 0.1 |
| 99 | 3.37 | 7.6 | 0.261 | 0.4422 | 0.1 |
| 100 | 3.40 | 7.6 | 0.240 | 0.4400 | 0.1 |
| 101 | 3.43 | 7.6 | 0.246 | 0.4561 | 0.1 |
| 102 | 3.46 | 7.6 | 0.290 | 0.4681 | 0.1 |
| 103 | 3.49 | 7.6 | 0.295 | 0.4554 | 0.1 |
| 104 | 3.52 | 7.6 | 0.278 | 0.4578 | 0.1 |
| 105 | 3.55 | 7.6 | 0.302 | 0.4756 | 0.1 |
| 106 | 3.58 | 7.6 | 0.359 | 0.4526 | 0.1 |
| 107 | 3.62 | 7.6 | 0.313 | 0.4479 | 0.1 |
| 108 | 3.66 | 7.6 | 0.247 | 0.4295 | 0.1 |
| 109 | 3.69 | 7.6 | 0.265 | 0.4271 | 0.1 |
| 110 | 3.73 | 7.6 | 0.271 | 0.4296 | 0.1 |
| 111 | 3.76 | 7.5 | 0.269 | 0.4277 | 0.1 |
| 112 | 3.79 | 7.5 | 0.257 | 0.4283 | 0.1 |
| 113 | 3.82 | 7.5 | 0.260 | 0.4206 | 0.1 |
| 114 | 3.86 | 7.5 | 0.231 | 0.4358 | 0.1 |
| 115 | 3.88 | 7.5 | 0.244 | 0.4289 | 0.1 |
| 116 | 3.92 | 7.5 | 0.199 | 0.4260 | 0.1 |
| 117 | 3.95 | 7.5 | 0.237 | 0.4254 | 0.1 |
| 118 | 3.98 | 7.5 | 0.304 | 0.4300 | 0.1 |
| 119 | 4.01 | 7.5 | 0.271 | 0.4221 | 0.1 |
| 120 | 4.05 | 7.5 | 0.289 | 0.4210 | 0.1 |
| 121 | 4.09 | 7.5 | 0.216 | 0.4495 | 0.1 |
| 122 | 4.12 | 7.5 | 0.209 | 0.4392 | 0.1 |
| 123 | 4.17 | 7.5 | 0.253 | 0.4203 | 0.1 |
| 124 | 4.21 | 7.5 | 0.374 | 0.4142 | 0.2 |
| 125 | 4.28 | 7.5 | 0.380 | 0.4024 | 0.2 |
| 126 | 4.33 | 7.5 | 0.392 | 0.3895 | 0.3 |
| 127 | 4.37 | 7.5 | 0.540 | 0.3772 | 0.4 |
| 128 | 4.44 | 7.5 | 0.670 | 0.3484 | 0.6 |
| 129 | 4.50 | 7.5 | 0.574 | 0.3728 | 0.5 |
| 130 | 4.58 | 7.4 | 0.628 | 0.4162 | 0.7 |
| 131 | 4.64 | 7.4 | 0.413 | 0.4543 | 0.2 |
| 132 | 4.70 | 7.4 | 0.511 | 0.4951 | 0.2 |
| 133 | 4.78 | 7.4 | 0.540 | 0.4172 | 0.3 |
| 134 | 4.84 | 7.4 | 0.510 | 0.4122 | 0.3 |
| 135 | 4.92 | 7.4 | 0.561 | 0.4652 | 0.4 |
| 136 | 5.06 | 7.4 | 0.833 | 0.4802 | 0.7 |
| 137 | 5.14 | 7.4 | 0.992 | 0.4562 | 1.2 |
| 138 | 5.23 | 7.3 | 1.330 | 0.4083 | 2.5 |
| 139 | 5.32 | 7.3 | 1.203 | 0.4189 | 1.9 |
| 140 | 5.44 | 7.3 | 0.874 | 0.4691 | 1.3 |
| 141 | 5.50 | 7.3 | 1.230 | 0.3722 | 2.3 |
| 142 | 5.59 | 7.3 | 1.493 | 0.3915 | 3.1 |
| 143 | 5.66 | 7.3 | 0.768 | 0.4159 | 1.4 |
| 144 | 5.74 | 7.3 | 0.729 | 0.4352 | 0.7 |
| 145 | 5.82 | 7.2 | 0.627 | 0.4544 | 0.6 |
| 146 | 5.88 | 7.2 | 0.642 | 0.5078 | 0.5 |
| 147 | 5.96 | 7.2 | 0.972 | 0.4290 | 1.9 |
| 148 | 6.06 | 7.2 | 0.578 | 0.5070 | 0.5 |
| 149 | 6.13 | 7.2 | 0.614 | 0.4708 | 0.6 |
| 150 | 6.24 | 7.2 | 0.649 | 0.5091 | 0.8 |
| 151 | 6.35 | 7.1 | 0.646 | 0.4711 | 0.5 |
| 152 | 6.51 | 7.1 | 0.505 | 0.4645 | 0.3 |
| 153 | 6.77 | 7.1 | 0.407 | 0.4504 | 0.2 |
| 154 | 6.83 | 7.1 | 0.246 | 0.4304 | 0.1 |
| 155 | 6.90 | 7.0 | 0.326 | 0.4295 | 0.1 |
| 156 | 7.00 | 7.0 | 0.499 | 0.3462 | 0.3 |
| 157 | 7.11 | 7.0 | 0.275 | 0.3298 | 0.1 |
| 158 | 7.17 | 7.0 | 0.338 | 0.3401 | 0.2 |
| 159 | 7.25 | 7.0 | 0.423 | 0.3541 | 0.3 |
| 160 | 7.31 | 6.9 | 0.289 | 0.3698 | 0.1 |
| 161 | 7.37 | 6.9 | 0.448 | 0.3759 | 0.3 |
| 162 | 7.43 | 6.9 | 0.357 | 0.4064 | 0.2 |
| 163 | 7.50 | 6.9 | 0.335 | 0.3397 | 0.2 |
| 164 | 7.56 | 6.9 | 0.387 | 0.3523 | 0.2 |
| 165 | 7.62 | 6.9 | 0.265 | 0.4244 | 0.1 |
| 166 | 7.70 | 6.9 | 0.395 | 0.3515 | 0.3 |
| 167 | 7.81 | 6.8 | 0.297 | 0.3617 | 0.1 |
| 168 | 7.93 | 6.8 | 0.593 | 0.3888 | 0.4 |
| 169 | 7.99 | 6.8 | 0.595 | 0.3885 | 0.4 |
| 170 | 8.06 | 6.8 | 0.550 | 0.3927 | 0.3 |
| 171 | 8.12 | 6.8 | 0.668 | 0.3766 | 0.5 |
| 172 | 8.19 | 6.8 | 0.578 | 0.4177 | 0.3 |
| 173 | 8.25 | 6.7 | 0.631 | 0.4158 | 0.4 |
| 174 | 8.31 | 6.7 | 0.586 | 0.4035 | 0.4 |
| 175 | 8.38 | 6.7 | 0.674 | 0.4074 | 0.5 |
| 176 | 8.48 | 6.7 | 0.880 | 0.4263 | 0.8 |
| 177 | 8.60 | 6.7 | 0.736 | 0.4589 | 0.5 |
| 178 | 8.67 | 6.6 | 0.853 | 0.4730 | 0.6 |
| 179 | 8.82 | 6.6 | 0.764 | 0.5019 | 0.5 |
| 180 | 9.14 | 6.5 | 1.178 | 0.2873 | 2.2 |

The heat capacity comes to 1.35 MJ/(m³ K), and the last column to 0.0481 W/(m K). The mean mode moves at 0.39 km/s. Weighted by the particle conductivity, the median speed is 1.16 km/s, the median lifetime 0.41 ps and the median mean free path 0.46 nm.

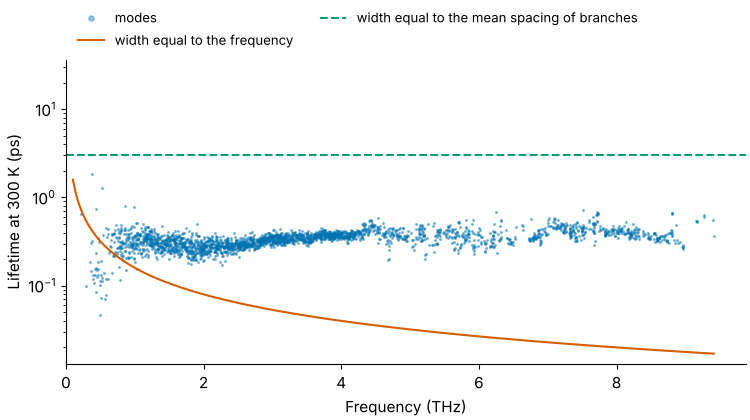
The lifetimes at 300 K of 2,500 modes of S1117, picked at random from the mesh's distinct wave vectors. Modes below the dashed line overlap their neighbours, as do some above it where branches crowd. Below the solid line a mode would hardly oscillate, and 43 of those drawn lie there.

#### The conductivity

Conductivities are in W/(m K). x, y and z are the Cartesian axes in which the conventional cell's unit vectors are a = (1.000, 0.001, 0.001), b = (−0.002, 1.000, 0.000), c = (−0.291, −0.303, 0.908).

| T (K) | xx | yy | zz | yz | xz | xy | Mean as particles | Mean between branches | Mean in total | Width ÷ frequency, capped at 100%, mean by heat capacity |
| --- | --- | --- | --- | --- | --- | --- | --- | --- | --- | --- |
| 50 | 0.289 | 0.325 | 0.273 | 0.009 | −0.001 | 0.000 | 0.080 | 0.216 | 0.296 | 5.8% |
| 100 | 0.441 | 0.474 | 0.369 | 0.006 | −0.003 | −0.004 | 0.089 | 0.339 | 0.428 | 9.2% |
| 150 | 0.470 | 0.497 | 0.401 | 0.005 | −0.003 | −0.004 | 0.078 | 0.378 | 0.456 | 12.3% |
| 200 | 0.464 | 0.487 | 0.410 | 0.004 | −0.003 | −0.003 | 0.066 | 0.388 | 0.454 | 15.5% |
| 300 | 0.435 | 0.453 | 0.405 | 0.002 | −0.003 | −0.002 | 0.048 | 0.383 | 0.431 | 21.9% |
| 400 | 0.408 | 0.422 | 0.391 | 0.002 | −0.003 | −0.002 | 0.037 | 0.370 | 0.407 | 28.2% |
| 500 | 0.384 | 0.396 | 0.375 | 0.002 | −0.003 | −0.002 | 0.030 | 0.355 | 0.385 | 34.2% |
| 600 | 0.364 | 0.374 | 0.360 | 0.001 | −0.002 | −0.001 | 0.026 | 0.340 | 0.366 | 39.8% |
| 750 | 0.339 | 0.346 | 0.338 | 0.001 | −0.002 | −0.001 | 0.021 | 0.320 | 0.341 | 47.3% |
| 900 | 0.318 | 0.323 | 0.318 | 0.001 | −0.002 | −0.001 | 0.017 | 0.303 | 0.320 | 53.5% |

At 300 K the principal values are 0.405, 0.435 and 0.454, and the terms between branches give 89% of the mean. From 300 to 600 K the mean goes as T to the power −0.24, where particles with a classical heat capacity would give −1. The value at 50 K hangs on few modes, and is the least sure.

With the heat capacity C, the mean conductivity gives the diffusivity κ/C, which sets how fast a change of temperature spreads, and the effusivity √(κC), which sets how much heat a surface takes up.

| T (K) | κ (W/(m K)) | C (MJ/(m³ K)) | Diffusivity (mm²/s) | Effusivity (W √s/(m² K)) |
| --- | --- | --- | --- | --- |
| 100 | 0.428 | 1.06 | 0.404 | 670 |
| 300 | 0.431 | 1.35 | 0.320 | 760 |
| 600 | 0.366 | 1.39 | 0.264 | 710 |

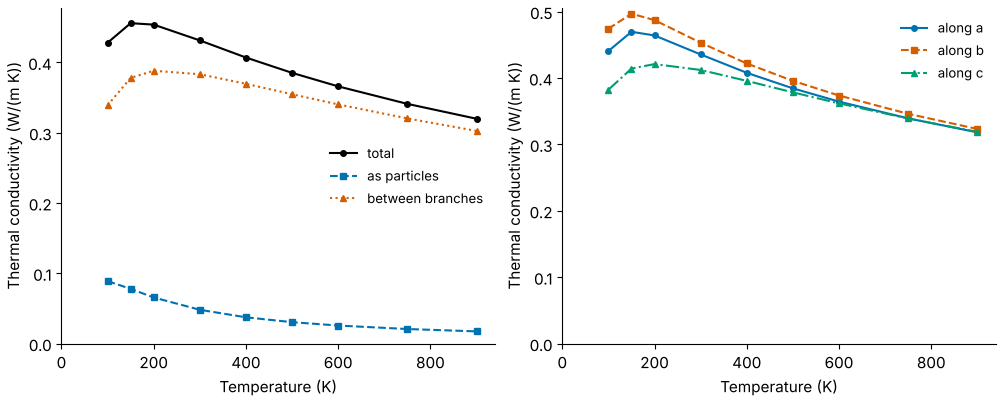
The lattice's thermal conductivity of S1117, from the first run (on a mesh, with Lorentzian lines), as the mean over directions with its two parts (left), and in total along the conventional cell's axes (right).

#### Which phonons carry it

| Frequency (THz) | Particle conductivity at 300 K (mW/(m K)) |
| --- | --- |
| 0.00 to 0.47 | 1.5 |
| 0.47 to 0.94 | 2.5 |
| 0.94 to 1.41 | 1.2 |
| 1.41 to 1.88 | 0.8 |
| 1.88 to 2.35 | 1.8 |
| 2.35 to 2.82 | 1.6 |
| 2.82 to 3.30 | 1.0 |
| 3.30 to 3.77 | 1.2 |
| 3.77 to 4.24 | 1.0 |
| 4.24 to 4.71 | 3.2 |
| 4.71 to 5.18 | 4.7 |
| 5.18 to 5.65 | 9.0 |
| 5.65 to 6.12 | 6.5 |
| 6.12 to 6.59 | 1.7 |
| 6.59 to 7.06 | 0.7 |
| 7.06 to 7.53 | 1.3 |
| 7.53 to 8.00 | 1.4 |
| 8.00 to 8.47 | 2.9 |
| 8.47 to 8.94 | 2.1 |
| 8.94 to 9.42 | 2.2 |

| Mean free path up to (nm) | Share of the particle conductivity |
| --- | --- |
| 0.060 | 1.5% |
| 0.12 | 10.5% |
| 0.24 | 27.4% |
| 0.48 | 51.5% |
| 0.96 | 80.8% |
| 1.9 | 98.0% |

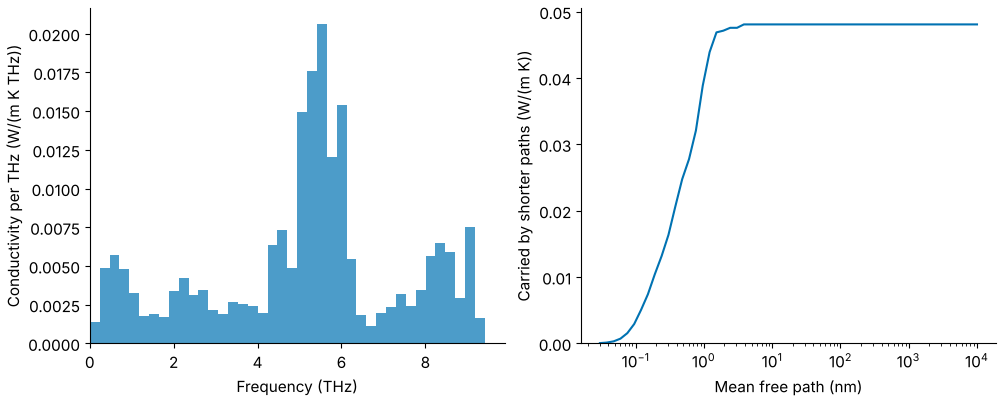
Which phonons of S1117 carry the particle part of the conductivity at 300 K, by frequency (left) and accumulated over mean free path (right). Half of it comes from under 5.4 THz, and half from paths shorter than 0.46 nm.

Walls a distance L apart add a rate of about v/L to each mode. This is the mean conductivity with them, taking the terms between branches as unchanged, beside that of an isotopically pure crystal.

| T (K) | Large crystal | L = 10 nm | L = 30 nm | L = 100 nm | L = 1,000 nm | No isotopes |
| --- | --- | --- | --- | --- | --- | --- |
| 100 | 0.428 | 0.416 | 0.423 | 0.426 | 0.428 | 0.432 |
| 300 | 0.431 | 0.429 | 0.430 | 0.431 | 0.431 | 0.432 |
| 600 | 0.366 | 0.365 | 0.366 | 0.366 | 0.366 | 0.366 |

#### Convergence

At 300 K, as means over directions in W/(m K):

| Run | Wave vectors | Range of the constants (Å) | As particles | Between branches | Total |
| --- | --- | --- | --- | --- | --- |
| Main | 75 | 6.76 | 0.048 | 0.383 | 0.431 |
| Coarser mesh | 32 | 6.76 | 0.041 | 0.393 | 0.434 |
| Coarser mesh and shorter range | 32 | 5.54 | 0.042 | 0.393 | 0.435 |

The runs' differences give an error bar on the mean at 300 K. Where the finer mesh gives more, what a mesh misses is taken to go as its spacing.

| Source | Arithmetic | Change (W/(m K)) |
| --- | --- | --- |
| Mesh | 0.434 − 0.431 | 0.003 |
| Range of the constants | 0.435 − 0.434 | 0.001 |

The root of the sum of their squares is 0.003 W/(m K).

A finite mesh misses the longest sound waves, and relaxation times treat collisions that keep the crystal momentum as if they resisted the flow. Both tend to make the value too low, and leaving out four-phonon scattering and defects makes it too high.

### The polymorph's values

At 300 K the mean is 0.431 ± 0.003 W/(m K). That bar is the mean's alone, and covers the mesh and the range of the third-order constants, but those constants weren't tested against DFT for S1117. It doesn't cover the harmonic supercell's size, four-phonon scattering, the shift of frequencies with temperature or defects, which may matter more.

At 300 K S1117 conducts 0.435, 0.453 and 0.412 W/(m K) along its conventional axes a, b and c. Half of its particle part comes from mean free paths under 0.46 nm, and grains of 30 nm would bring the mean down to 0.430 W/(m K).

In S1117 the modes' widths at 300 K average 22% of their frequencies, counting none as over 100%, and modes wider than their frequency hold 1.8% of the heat capacity. The theory takes the widths to be small, so the value is far rougher than its bar. With the force constants interpolated between the supercell's own wave vectors, S1117 has imaginary modes down to 0.13i THz, which are left out of any sum that meets them. At q = (0, 0, 1/2) in the conventional cell's reciprocal axes, interpolation gives 0.13i THz, and a supercell that holds that wave vector gives 0.20 THz. So that mode is an artefact of the interpolation. In S1117 63% of the rms force at 300 K isn't harmonic, so its values at that temperature and above are rough. For Rb in S1117 47% of the rms force isn't harmonic at 100 K, so that element's motion is rough from there. No separate long-range electric term is added to the phonons, so the splitting of longitudinal from transverse optical modes is missing at Γ and rough near it. The values are for a perfect crystal, and assume that the phase survives at each temperature.

The terms between branches here have Lorentzian lines, which overstate the pairs of modes that lie far apart in frequency. A rough test took the modes as damped oscillators instead, with 16 wave vectors, a small supercell and the widths found before. At 300 K it lowers the mean conductivity of S1117 by 8%, or 9% in the worst direction. So the values with Lorentzians are probably too high by about that much, which their bars don't cover.

Further known sources of error: the Lorentzian lines, which overstate the terms between branches.

## Inelastic neutron scattering of polymorph S1117

The phonons here are calculated in the learned interatomic potential that was used for the structure search.

A neutron that creates a phonon loses that phonon's energy, so the scattering at each momentum transfer Q maps the spectrum. For one mode of angular frequency ω and eigenvector e, the strength is |Σ b·exp(−Q·U·Q/2)·(Q·e)/√m|²·(n + 1)·ħ/(2ω). Σ runs over the primitive cell's N atoms, b is the natural element's coherent scattering length in pymatgen's table, U the atom's mean square displacement, m its mass and n the mode's occupation. The dynamical matrix is taken at Q with the atoms' positions in its phases, so e already holds the phase factor through which the atoms interfere. S(Q, E) is the sum of the strengths in an energy bin, averaged over the directions of Q, and divided by N and by the bin's width. Modes under 0.1 THz are left out.

### Polymorph S1117

The phonons are the learned potential's, from a supercell of 300 atoms. In each of 40 shells of Q, 0.25 1/Å thick, 100 vectors were drawn at random. The table gives S(Q, E) in thousandths of fm² per meV and atom, averaged over ranges of Q in 1/Å. Empty rows are skipped. Below the optical modes the scattering comes from few of the vectors, and is the least sure. Warming fills the low modes, but its thermal factor also weakens every one-phonon line, so the warm spectrum can lie under the cold one at high energies.

| Energy (meV) | 20 K, Q 0 to 2 | 20 K, Q 2 to 4 | 20 K, Q 4 to 6 | 20 K, Q 6 to 8 | 20 K, Q 8 to 10 | 300 K, Q 2 to 10 |
| --- | --- | --- | --- | --- | --- | --- |
| 0.0 to 1.0 | 5.8 | 58.6 | 117.2 | 266.1 | 274.8 | 502.1 |
| 1.0 to 2.0 | 24.9 | 217.3 | 448.2 | 734.5 | 968.4 | 1112.1 |
| 2.0 to 3.0 | 20.7 | 191.0 | 442.3 | 819.5 | 998.1 | 998.8 |
| 3.0 to 4.1 | 24.4 | 266.7 | 582.7 | 1012.2 | 1357.0 | 1137.8 |
| 4.1 to 5.1 | 28.7 | 276.9 | 651.0 | 1118.1 | 1496.1 | 1053.6 |
| 5.1 to 6.1 | 24.8 | 228.2 | 542.3 | 909.9 | 1231.8 | 776.5 |
| 6.1 to 7.1 | 24.5 | 200.4 | 485.2 | 793.8 | 1106.7 | 619.1 |
| 7.1 to 8.1 | 21.3 | 159.4 | 386.5 | 648.4 | 862.1 | 444.6 |
| 8.1 to 9.1 | 21.7 | 163.7 | 408.1 | 676.8 | 917.3 | 426.6 |
| 9.1 to 10.2 | 21.8 | 155.1 | 384.1 | 629.5 | 854.4 | 374.3 |
| 10.2 to 11.2 | 20.2 | 144.1 | 359.2 | 593.8 | 819.7 | 329.1 |
| 11.2 to 12.2 | 20.5 | 141.7 | 346.8 | 584.6 | 799.9 | 304.2 |
| 12.2 to 13.2 | 22.8 | 152.8 | 393.8 | 660.2 | 875.9 | 319.5 |
| 13.2 to 14.2 | 18.5 | 126.6 | 311.9 | 535.8 | 713.3 | 249.0 |
| 14.2 to 15.2 | 15.3 | 103.1 | 258.5 | 423.8 | 595.2 | 195.8 |
| 15.2 to 16.2 | 16.1 | 102.8 | 254.7 | 441.1 | 609.8 | 190.9 |
| 16.2 to 17.3 | 13.7 | 84.8 | 218.6 | 364.0 | 518.8 | 157.1 |
| 17.3 to 18.3 | 7.8 | 48.6 | 128.5 | 211.6 | 312.7 | 94.8 |
| 18.3 to 19.3 | 5.8 | 38.4 | 94.9 | 162.6 | 237.4 | 74.5 |
| 19.3 to 20.3 | 4.4 | 31.4 | 86.6 | 148.8 | 197.4 | 67.5 |
| 20.3 to 21.3 | 2.4 | 20.2 | 51.5 | 89.5 | 129.1 | 41.2 |
| 21.3 to 22.3 | 3.3 | 21.4 | 56.1 | 94.3 | 134.9 | 44.0 |
| 22.3 to 23.4 | 2.9 | 20.5 | 52.8 | 87.5 | 123.1 | 40.9 |
| 23.4 to 24.4 | 4.7 | 28.9 | 77.2 | 128.3 | 186.1 | 59.5 |
| 24.4 to 25.4 | 3.1 | 17.8 | 47.2 | 81.3 | 121.9 | 36.6 |
| 25.4 to 26.4 | 3.2 | 19.8 | 48.1 | 83.8 | 118.2 | 38.2 |
| 26.4 to 27.4 | 1.7 | 9.9 | 24.9 | 43.3 | 58.6 | 18.8 |
| 27.4 to 28.4 | 3.0 | 16.6 | 40.7 | 72.5 | 105.1 | 30.8 |
| 28.4 to 29.5 | 3.4 | 18.5 | 44.2 | 79.1 | 111.1 | 32.6 |
| 29.5 to 30.5 | 4.6 | 24.8 | 58.5 | 106.3 | 152.0 | 42.7 |
| 30.5 to 31.5 | 4.8 | 26.2 | 60.8 | 112.0 | 159.3 | 43.2 |
| 31.5 to 32.5 | 4.2 | 19.4 | 48.7 | 89.3 | 120.1 | 33.1 |
| 32.5 to 33.5 | 3.7 | 19.1 | 50.3 | 89.0 | 128.1 | 33.4 |
| 33.5 to 34.5 | 4.6 | 22.5 | 60.0 | 102.8 | 147.8 | 38.7 |
| 34.5 to 35.5 | 2.7 | 14.6 | 36.5 | 66.3 | 93.6 | 24.5 |
| 35.5 to 36.6 | 2.2 | 10.8 | 26.7 | 48.6 | 76.0 | 18.6 |
| 36.6 to 37.6 | 0.9 | 4.4 | 11.4 | 20.6 | 28.8 | 7.3 |
| 37.6 to 38.6 | 0.3 | 1.6 | 3.6 | 7.6 | 10.5 | 2.3 |
| 38.6 to 39.6 | 0.2 | 1.0 | 2.0 | 3.9 | 6.3 | 1.3 |

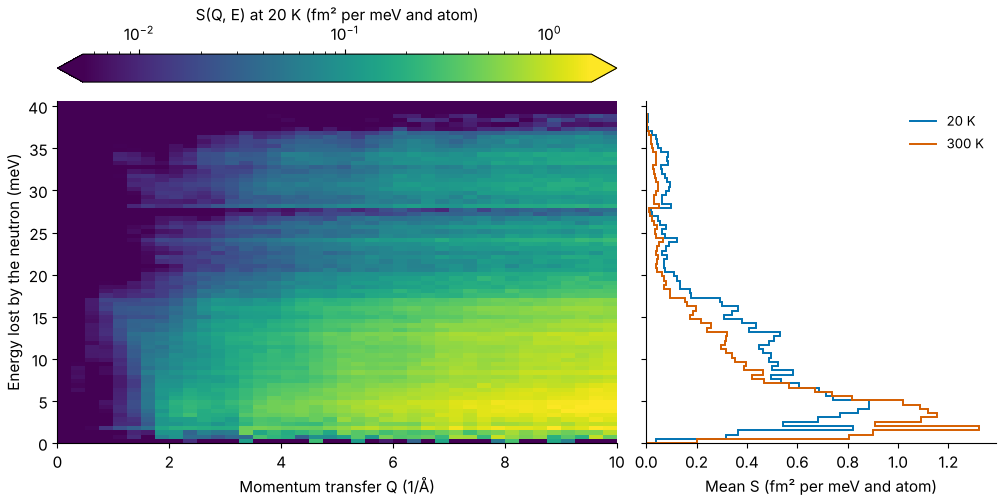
The coherent one-phonon scattering by a powder of S1117 at 20 K (left, on a logarithmic scale), and its mean over Q from 2 to 10 1/Å at two temperatures (right). The speckle comes from sampling 100 vectors in each shell of Q.

These are the peaks of the mean spectrum at 20 K. A peak is a bin, 0.51 meV wide, that stands over three combined standard errors above the dip between it and any higher one. The search starts after the first bin that lies wholly above 0.1 THz, and at most the ten highest are listed.

| Energy (meV) | THz | S (fm² per meV and atom) | Standard error of S over ten batches of directions |
| --- | --- | --- | --- |
| 1.8 | 0.43 | 0.8193 | ±0.0214 |
| 4.8 | 1.17 | 0.8863 | ±0.0061 |
| 8.4 | 2.03 | 0.5820 | ±0.0042 |
| 12.9 | 3.13 | 0.5329 | ±0.0055 |
| 14.0 | 3.38 | 0.4346 | ±0.0044 |
| 16.0 | 3.87 | 0.3641 | ±0.0026 |
| 24.1 | 5.83 | 0.1204 | ±0.0020 |
| 28.2 | 6.81 | 0.0996 | ±0.0024 |
| 30.7 | 7.43 | 0.0961 | ±0.0019 |
| 33.3 | 8.04 | 0.0865 | ±0.0009 |

### Limits

As a test, six supercells were drawn from the harmonic phonons' own distribution of displacements, with zero-point motion. This is the rms force that the harmonic constants miss in them, as a share of the whole, at the first of 100, 300 and 600 K where it passes 40%. A large share need not shift an element's mean frequency much.

| T (K) | All atoms of S1117 | Cl | Ca | Rb | Sr | Cd |
| --- | --- | --- | --- | --- | --- | --- |
| 100 | 28% | 27% | 23% | 47% | 22% | 27% |
| 300 | 63% | 61% | 36% | 83% | 34% | 42% |

The bars cover the sampling alone. Incoherent scattering, absorption, scattering by several phonons and the modes' widths are left out, as is which Q and E an instrument can reach. With the force constants interpolated between the supercell's own wave vectors, S1117 has imaginary modes down to 0.13i THz, which are left out of any sum that meets them. At q = (0, 0, 1/2) in the conventional cell's reciprocal axes, interpolation gives 0.13i THz, and a supercell that holds that wave vector gives 0.20 THz. So that mode is an artefact of the interpolation. In S1117 63% of the rms force at 300 K isn't harmonic, so its values at that temperature and above are rough. For Rb in S1117 47% of the rms force isn't harmonic at 100 K, so that element's motion is rough from there. No separate long-range electric term is added to the phonons, so the splitting of longitudinal from transverse optical modes is missing at Γ and rough near it. Neutrons are strongly absorbed by natural Cd, and that absorption is left out. The scattering length of Cd is complex and depends on energy, and one real number is used for it.

## Powder patterns and thermal motion of polymorph S1117

DFT here is VASP in r²SCAN+rVV10.

The phonons here are calculated in the learned interatomic potential that was used for the structure search.

A powder pattern is how a laboratory would recognise the phase. The lines' places follow from the cell by Bragg's law, λ = 2d sin θ, and their strengths from the structure factor F = Σ f·exp(−2π² g·U·g)·exp(2πi g·r), summed over the atoms. Here g is the reciprocal vector of length 1/d, r an atom's place, U its tensor of mean square displacements, and f its scattering strength. For X-rays f starts at the atomic number and falls with sin θ/λ, and for neutrons it's a fixed length, which doesn't grow with the atomic number. Both come from standard tables for neutral, natural atoms. The wavelength is set to λ = 1.5406 Å (copper Kα₁) throughout.

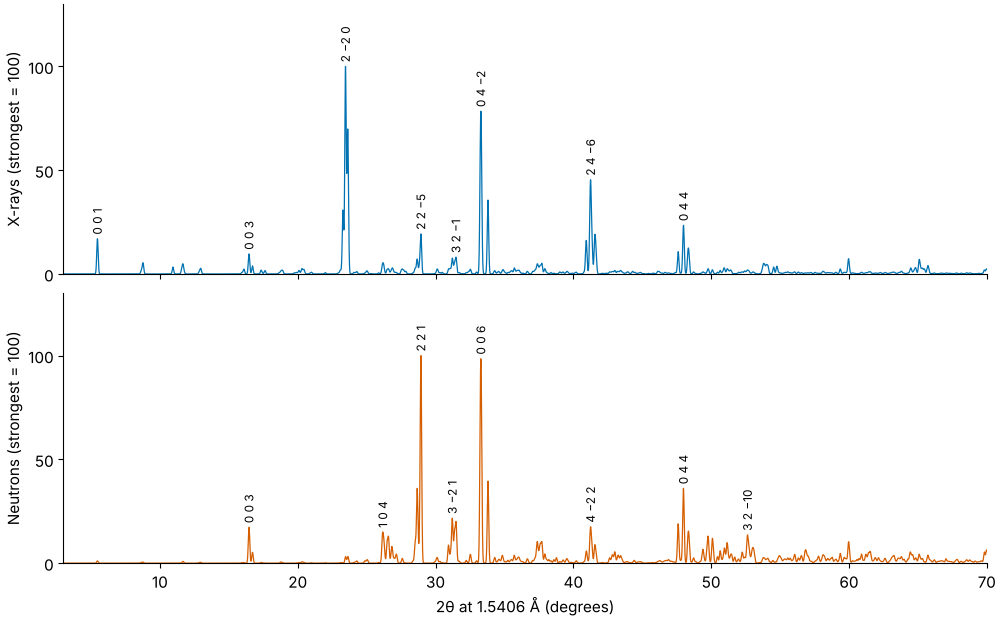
The calculated powder pattern of S1117, for X-rays (top) and neutrons (bottom). Lines are given a full width of 0.12°, and some strong peaks are labelled, in the conventional cell of S1117, by the reflection that adds the most at their top.

### Polymorph S1117

DFT's static cell, in P1, has a = 10.497, b = 10.664 and c = 17.637 Å, with α = 107.6°, β = 106.9° and γ = 90.1°. The thermal strain comes from the learned potential's phonons in twelve strained cells. To first order it is the elastic compliance times Σ E·γ/V, where E is a mode's energy with its zero-point part, γ its Grüneisen tensor and V the volume. At 300 K that gives 0.96%, 0.78% and 1.05% along a, b and c. The cell then has a = 10.598, b = 10.748 and c = 17.822 Å, with α = 107.8°, β = 106.8° and γ = 90.4°, which is 2.7% larger in volume. The fractional coordinates are left as DFT's.

#### Thermal motion

An atom of mass m has U = Σ E·e·e*/(m·ω²), averaged over the mesh's wave vectors and summed over the branches, where E is a mode's energy with its zero-point part and e the atom's part of its eigenvector. These come from the learned potential's harmonic phonons, on a mesh of 8×8×4. A finite mesh misses a little of the longest waves' motion. At 300 K the distinct sites have the following, in Å², with B = 8π²U for the mean.

| Element and Wyckoff letter | x | y | z | Least U | Middle | Greatest | Mean U | B |
| --- | --- | --- | --- | --- | --- | --- | --- | --- |
| Cl a | 0.5498 | 0.2153 | 0.0111 | 0.0153 | 0.0322 | 0.0434 | 0.0303 | 2.39 |
| Cl a | 0.4439 | 0.8982 | 0.8461 | 0.0165 | 0.0304 | 0.0605 | 0.0358 | 2.83 |
| Cl a | 0.0858 | 0.2619 | 0.7034 | 0.0139 | 0.0294 | 0.0736 | 0.0390 | 3.08 |
| Cl a | 0.4701 | 0.3842 | 0.8465 | 0.0146 | 0.0424 | 0.0556 | 0.0376 | 2.97 |
| Cl a | 0.0887 | 0.8733 | 0.6970 | 0.0136 | 0.0281 | 0.0376 | 0.0264 | 2.09 |
| Cl a | 0.7740 | 0.0618 | 0.6785 | 0.0149 | 0.0380 | 0.0455 | 0.0328 | 2.59 |
| Cl a | 0.8431 | 0.4076 | 0.8410 | 0.0170 | 0.0464 | 0.0576 | 0.0403 | 3.18 |
| Cl a | 0.2316 | 0.3851 | 0.9985 | 0.0155 | 0.0314 | 0.0666 | 0.0378 | 2.99 |
| Cl a | 0.2795 | 0.5757 | 0.6920 | 0.0128 | 0.0391 | 0.2461 | 0.0993 | 7.84 |
| Cl a | 0.2420 | 0.0242 | 0.9928 | 0.0153 | 0.0243 | 0.0403 | 0.0267 | 2.10 |
| Cl a | 0.5311 | 0.5501 | 0.1930 | 0.0149 | 0.0444 | 0.0570 | 0.0387 | 3.06 |
| Cl a | 0.0765 | 0.7293 | 0.0149 | 0.0145 | 0.0446 | 0.0577 | 0.0389 | 3.07 |
| Cl a | 0.8873 | 0.5615 | 0.6728 | 0.0140 | 0.0398 | 0.0602 | 0.0380 | 3.00 |
| Cl a | 0.7941 | 0.2107 | 0.5099 | 0.0152 | 0.0417 | 0.0600 | 0.0390 | 3.08 |
| Cl a | 0.4252 | 0.6853 | 0.3782 | 0.0154 | 0.0366 | 0.0404 | 0.0308 | 2.43 |
| Cl a | 0.7800 | 0.7484 | 0.5080 | 0.0140 | 0.0431 | 0.0587 | 0.0386 | 3.05 |
| Cl a | 0.4199 | 0.1537 | 0.3745 | 0.0140 | 0.0402 | 0.0460 | 0.0334 | 2.64 |
| Cl a | 0.1635 | 0.3954 | 0.3326 | 0.0155 | 0.0451 | 0.0513 | 0.0373 | 2.95 |
| Cl a | 0.2032 | 0.7071 | 0.5083 | 0.0151 | 0.0382 | 0.0617 | 0.0383 | 3.03 |
| Cl a | 0.5669 | 0.7418 | 0.6545 | 0.0134 | 0.0307 | 0.0871 | 0.0438 | 3.46 |
| Cl a | 0.6675 | 0.8913 | 0.3353 | 0.0132 | 0.0415 | 0.0658 | 0.0402 | 3.17 |
| Cl a | 0.5664 | 0.3454 | 0.6356 | 0.0142 | 0.0292 | 0.1634 | 0.0689 | 5.44 |
| Cl a | 0.8691 | 0.8788 | 0.8413 | 0.0146 | 0.0373 | 0.0508 | 0.0342 | 2.70 |
| Cl a | 0.3781 | 0.0484 | 0.6665 | 0.0134 | 0.0411 | 0.0901 | 0.0482 | 3.81 |
| Cl a | 0.1586 | 0.9112 | 0.3677 | 0.0164 | 0.0428 | 0.0574 | 0.0389 | 3.07 |
| Cl a | 0.1277 | 0.5920 | 0.1923 | 0.0158 | 0.0413 | 0.0670 | 0.0414 | 3.27 |
| Cl a | 0.7367 | 0.9143 | 0.0335 | 0.0149 | 0.0329 | 0.0723 | 0.0401 | 3.16 |
| Cl a | 0.1259 | 0.0468 | 0.1916 | 0.0138 | 0.0386 | 0.0593 | 0.0372 | 2.94 |
| Cl a | 0.7638 | 0.5622 | 0.0641 | 0.0160 | 0.0299 | 0.1906 | 0.0788 | 6.22 |
| Cl a | 0.4249 | 0.7395 | 0.0088 | 0.0150 | 0.0301 | 0.0940 | 0.0464 | 3.66 |
| Cl a | 0.5351 | 0.0795 | 0.1797 | 0.0152 | 0.0449 | 0.0665 | 0.0422 | 3.33 |
| Cl a | 0.8975 | 0.1553 | 0.3148 | 0.0140 | 0.0347 | 0.0436 | 0.0308 | 2.43 |
| Cl a | 0.9240 | 0.2367 | 0.0322 | 0.0158 | 0.0416 | 0.0860 | 0.0478 | 3.77 |
| Cl a | 0.8994 | 0.6304 | 0.3268 | 0.0158 | 0.0360 | 0.0426 | 0.0315 | 2.48 |
| Cl a | 0.1840 | 0.2512 | 0.5025 | 0.0145 | 0.0397 | 0.0805 | 0.0449 | 3.55 |
| Cl a | 0.6516 | 0.4103 | 0.3594 | 0.0132 | 0.0427 | 0.0642 | 0.0400 | 3.16 |
| Ca a | 0.8294 | 0.3139 | 0.6773 | 0.0144 | 0.0161 | 0.0177 | 0.0160 | 1.27 |
| Ca a | 0.8256 | 0.8103 | 0.6746 | 0.0147 | 0.0156 | 0.0176 | 0.0160 | 1.26 |
| Ca a | 0.3293 | 0.8077 | 0.6752 | 0.0145 | 0.0156 | 0.0172 | 0.0158 | 1.25 |
| Ca a | 0.6608 | 0.1502 | 0.3464 | 0.0142 | 0.0162 | 0.0171 | 0.0158 | 1.25 |
| Rb a | 0.2433 | 0.1395 | 0.8450 | 0.0220 | 0.0245 | 0.0506 | 0.0324 | 2.56 |
| Rb a | 0.5153 | 0.9865 | 0.5094 | 0.0331 | 0.0549 | 0.0723 | 0.0534 | 4.22 |
| Rb a | 0.6398 | 0.6488 | 0.8363 | 0.0286 | 0.0568 | 0.2790 | 0.1214 | 9.59 |
| Rb a | 0.3476 | 0.8248 | 0.1986 | 0.0288 | 0.0375 | 0.0649 | 0.0437 | 3.45 |
| Rb a | 0.4552 | 0.4781 | 0.4888 | 0.0257 | 0.0311 | 0.0698 | 0.0422 | 3.33 |
| Rb a | 0.8001 | 0.3356 | 0.1885 | 0.0290 | 0.0434 | 0.0826 | 0.0517 | 4.08 |
| Rb a | 0.0094 | 0.9808 | 0.5206 | 0.0323 | 0.0399 | 0.0788 | 0.0503 | 3.97 |
| Rb a | 0.6689 | 0.1345 | 0.8451 | 0.0255 | 0.0366 | 0.0420 | 0.0347 | 2.74 |
| Rb a | 0.8708 | 0.8359 | 0.2094 | 0.0269 | 0.0340 | 0.0637 | 0.0415 | 3.28 |
| Rb a | 0.1535 | 0.7025 | 0.8440 | 0.0266 | 0.0346 | 0.0644 | 0.0418 | 3.30 |
| Rb a | 0.3119 | 0.3081 | 0.1800 | 0.0313 | 0.0444 | 0.0968 | 0.0575 | 4.54 |
| Rb a | 0.9707 | 0.4790 | 0.4930 | 0.0344 | 0.0368 | 0.0810 | 0.0507 | 4.01 |
| Sr a | 0.9890 | 0.4814 | 0.0142 | 0.0167 | 0.0172 | 0.0210 | 0.0183 | 1.44 |
| Sr a | 0.9896 | 0.9780 | 0.0172 | 0.0159 | 0.0173 | 0.0204 | 0.0178 | 1.41 |
| Sr a | 0.3286 | 0.3128 | 0.6739 | 0.0148 | 0.0166 | 0.0184 | 0.0166 | 1.31 |
| Sr a | 0.4913 | 0.4854 | 0.0184 | 0.0159 | 0.0174 | 0.0196 | 0.0176 | 1.39 |
| Cd a | 0.1622 | 0.6531 | 0.3489 | 0.0157 | 0.0182 | 0.0186 | 0.0175 | 1.38 |
| Cd a | 0.1590 | 0.1524 | 0.3477 | 0.0147 | 0.0160 | 0.0197 | 0.0168 | 1.33 |
| Cd a | 0.4948 | 0.9795 | 0.0168 | 0.0164 | 0.0168 | 0.0202 | 0.0178 | 1.41 |
| Cd a | 0.6591 | 0.6528 | 0.3494 | 0.0147 | 0.0160 | 0.0185 | 0.0164 | 1.30 |

| T (K) | Mean U of Cl | Mean U of Ca | Mean U of Rb | Mean U of Sr | Mean U of Cd |
| --- | --- | --- | --- | --- | --- |
| 0 | 0.0051 | 0.0028 | 0.0042 | 0.0021 | 0.0020 |
| 100 | 0.0148 | 0.0061 | 0.0177 | 0.0062 | 0.0060 |
| 200 | 0.0280 | 0.0109 | 0.0347 | 0.0119 | 0.0115 |
| 300 | 0.0415 | 0.0159 | 0.0518 | 0.0176 | 0.0171 |
| 400 | 0.0551 | 0.0210 | 0.0690 | 0.0234 | 0.0228 |
| 600 | 0.0825 | 0.0313 | 0.1033 | 0.0349 | 0.0341 |
| 900 | 0.1235 | 0.0468 | 0.1550 | 0.0524 | 0.0510 |

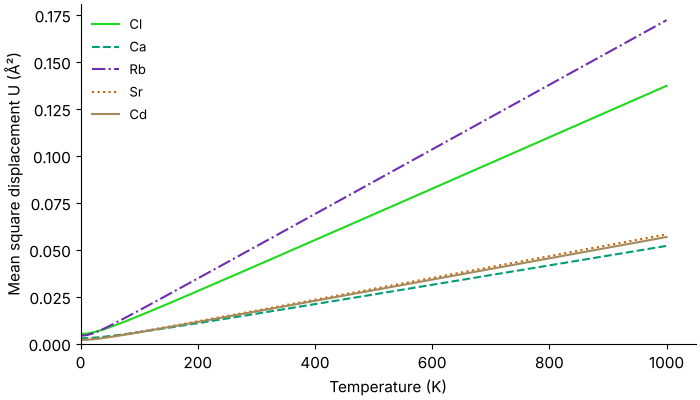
The harmonic mean square displacement along one direction in S1117, averaged over directions and over each element's atoms. What remains at 0 K is zero-point motion.

#### The strongest X-ray line, worked through

For 0 4 −2, d = 2.6868 Å, so 2θ = 33.32° and sin θ/λ = 0.1861 per Å. Each element's sum is over its atoms in the calculated cell of 60, and holds their phases and thermal factors.

| Element | f (electrons) | Sum, real part | Imaginary part |
| --- | --- | --- | --- |
| Cl | 12.42 | 19.173 | −14.088 |
| Ca | 14.69 | 3.026 | −2.337 |
| Rb | 30.02 | 8.726 | −4.800 |
| Sr | 30.59 | 3.021 | −2.316 |
| Cd | 39.76 | 3.165 | −2.111 |

Adding f times each sum gives |F| = 916.6 electrons. The line's strength is |F|² times the number of equivalent reflections, 2, times the Lorentz and polarisation factor (1 + cos²2θ)/(sin²θ·cos θ) = 21.6. Neutrons have the same form without the factor 1 + cos²2θ.

#### Lines

From 2θ = 3.1° to 70°, 416 distinct reflections reach 1% of the strongest for X-rays or for neutrons. These are the 150 strongest. Reflections that overlap are listed apart.

| h k l | d (Å) | 2θ (°) | Equivalents | X-ray F (electrons) | X-ray strength (strongest = 100) | Neutron F (fm) | Neutron strength (strongest = 100) |
| --- | --- | --- | --- | --- | --- | --- | --- |
| 0 0 1 | 16.1512 | 5.47 | 2 | 85.2 | 35.1 | 8.3 | 1.8 |
| 1 0 0 | 10.0883 | 8.76 | 2 | 55.6 | 5.8 | 6.6 | 0.4 |
| 1 0 −1 | 10.0512 | 8.79 | 2 | 55.0 | 5.6 | 5.9 | 0.3 |
| 0 0 2 | 8.0756 | 10.95 | 2 | 75.7 | 6.9 | 2.2 | 0.0 |
| 0 1 −2 | 7.6342 | 11.58 | 2 | 60.5 | 3.9 | 6.0 | 0.2 |
| 0 1 1 | 7.5791 | 11.67 | 2 | 65.3 | 4.5 | 6.8 | 0.3 |
| −1 1 1 | 6.8316 | 12.95 | 2 | 57.9 | 2.9 | 10.2 | 0.5 |
| 0 0 3 | 5.3837 | 16.45 | 2 | 150.0 | 11.8 | 76.1 | 16.6 |
| 0 2 −1 | 5.3735 | 16.48 | 2 | 132.5 | 9.2 | 67.6 | 13.1 |
| 2 0 −1 | 5.2989 | 16.72 | 2 | 125.8 | 8.0 | 55.5 | 8.6 |
| 0 2 −2 | 5.1098 | 17.34 | 2 | 87.0 | 3.6 | 13.3 | 0.5 |
| 2 0 −2 | 5.0256 | 17.63 | 2 | 82.5 | 3.1 | 6.5 | 0.1 |
| 0 2 −4 | 3.8171 | 23.28 | 2 | 494.1 | 62.3 | 3.9 | 0.0 |
| 0 2 2 | 3.7895 | 23.46 | 2 | 494.6 | 61.5 | 3.6 | 0.0 |
| 2 0 2 | 3.7883 | 23.46 | 2 | 526.9 | 69.7 | 36.1 | 1.9 |
| 2 −2 0 | 3.7864 | 23.48 | 2 | 554.2 | 77.0 | 47.6 | 3.3 |
| 2 0 −4 | 3.7648 | 23.61 | 2 | 531.5 | 70.0 | 30.2 | 1.3 |
| 2 2 −2 | 3.7597 | 23.65 | 2 | 571.8 | 80.8 | 54.1 | 4.1 |
| 1 0 4 | 3.4059 | 26.14 | 2 | 129.6 | 3.4 | 108.4 | 13.7 |
| 1 −3 1 | 3.4010 | 26.18 | 2 | 136.0 | 3.7 | 83.7 | 8.2 |
| 1 0 −5 | 3.3931 | 26.24 | 2 | 158.7 | 5.0 | 95.5 | 10.6 |
| 1 3 −2 | 3.3864 | 26.30 | 2 | 60.4 | 0.7 | 67.4 | 5.3 |
| −3 1 1 | 3.3630 | 26.48 | 2 | 65.2 | 0.8 | 66.8 | 5.1 |
| 3 0 0 | 3.3628 | 26.48 | 2 | 130.7 | 3.3 | 92.8 | 9.8 |
| 3 0 −3 | 3.3504 | 26.58 | 2 | 94.6 | 1.7 | 101.8 | 11.7 |
| 3 1 −2 | 3.3489 | 26.60 | 2 | 118.4 | 2.7 | 80.7 | 7.4 |
| 1 −3 0 | 3.3221 | 26.81 | 2 | 82.5 | 1.3 | 85.5 | 8.1 |
| 1 3 −3 | 3.3176 | 26.85 | 2 | 112.9 | 2.4 | 66.9 | 5.0 |
| 3 1 −1 | 3.2815 | 27.15 | 2 | 24.2 | 0.1 | 57.9 | 3.6 |
| 3 1 −3 | 3.2768 | 27.19 | 2 | 60.9 | 0.7 | 52.7 | 3.0 |
| 0 2 −5 | 3.2393 | 27.51 | 2 | 127.7 | 2.9 | 20.0 | 0.4 |
| 0 0 5 | 3.2302 | 27.59 | 2 | 138.0 | 3.4 | 58.1 | 3.6 |
| 1 3 −4 | 3.1284 | 28.51 | 2 | 156.2 | 4.1 | 95.6 | 9.1 |
| −1 3 1 | 3.1245 | 28.55 | 2 | 97.0 | 1.6 | 90.4 | 8.1 |
| 3 −1 1 | 3.1136 | 28.65 | 2 | 109.0 | 2.0 | 54.6 | 2.9 |
| 2 −2 3 | 3.1112 | 28.67 | 2 | 264.2 | 11.5 | 237.2 | 55.1 |
| 3 1 0 | 3.0974 | 28.80 | 2 | 57.5 | 0.5 | 59.9 | 3.5 |
| −3 1 3 | 3.0956 | 28.82 | 2 | 165.8 | 4.5 | 73.1 | 5.2 |
| 3 1 −4 | 3.0895 | 28.88 | 2 | 147.0 | 3.5 | 88.0 | 7.5 |
| 2 2 −5 | 3.0834 | 28.93 | 2 | 287.5 | 13.3 | 235.1 | 53.2 |
| −2 2 3 | 3.0833 | 28.93 | 2 | 274.5 | 12.1 | 232.6 | 52.1 |
| 2 2 1 | 3.0815 | 28.95 | 2 | 282.1 | 12.8 | 243.2 | 56.9 |
| 1 −2 5 | 2.8887 | 30.93 | 2 | 104.4 | 1.5 | 96.2 | 7.9 |
| 1 −3 4 | 2.8869 | 30.95 | 2 | 149.2 | 3.1 | 87.4 | 6.5 |
| 1 2 −6 | 2.8749 | 31.08 | 2 | 117.6 | 1.9 | 68.1 | 3.9 |
| 1 3 −5 | 2.8728 | 31.11 | 2 | 73.4 | 0.7 | 58.4 | 2.9 |
| 1 2 3 | 2.8649 | 31.19 | 2 | 106.6 | 1.6 | 95.3 | 7.6 |
| −1 3 2 | 2.8639 | 31.21 | 2 | 139.4 | 2.7 | 77.2 | 5.0 |
| −1 2 4 | 2.8631 | 31.22 | 2 | 123.0 | 2.1 | 72.3 | 4.4 |
| 3 −1 2 | 2.8628 | 31.22 | 2 | 118.2 | 1.9 | 81.2 | 5.5 |
| 3 −2 1 | 2.8622 | 31.22 | 2 | 192.7 | 5.1 | 99.3 | 8.2 |
| 1 3 1 | 2.8602 | 31.25 | 2 | 77.7 | 0.8 | 70.1 | 4.1 |
| −3 2 2 | 2.8488 | 31.38 | 2 | 180.5 | 4.4 | 127.3 | 13.4 |
| 3 1 1 | 2.8483 | 31.38 | 2 | 193.3 | 5.1 | 100.7 | 8.4 |
| −3 1 4 | 2.8418 | 31.45 | 2 | 79.6 | 0.9 | 63.6 | 3.3 |
| 3 2 −1 | 2.8391 | 31.49 | 2 | 190.4 | 4.9 | 96.6 | 7.7 |
| 3 1 −5 | 2.8390 | 31.49 | 2 | 151.6 | 3.1 | 83.6 | 5.7 |
| 3 2 −4 | 2.8373 | 31.51 | 2 | 180.3 | 4.4 | 124.8 | 12.8 |
| −2 2 4 | 2.7489 | 32.55 | 2 | 126.6 | 2.0 | 63.3 | 3.1 |
| 0 0 6 | 2.6919 | 33.26 | 2 | 900.6 | 96.9 | 367.2 | 100.0 |
| 0 4 −2 | 2.6868 | 33.32 | 2 | 916.6 | 100.0 | 361.2 | 96.4 |
| 4 0 −2 | 2.6494 | 33.80 | 2 | 787.0 | 71.5 | 295.7 | 62.9 |
| 3 1 −6 | 2.5731 | 34.84 | 2 | 66.3 | 0.5 | 65.5 | 2.9 |
| 2 −3 4 | 2.5129 | 35.70 | 2 | 191.0 | 3.7 | 86.2 | 4.8 |
| 2 0 5 | 2.4060 | 37.35 | 2 | 223.9 | 4.6 | 112.1 | 7.5 |
| 2 −4 1 | 2.4032 | 37.39 | 2 | 200.5 | 3.7 | 113.3 | 7.7 |
| 2 0 −7 | 2.3939 | 37.54 | 2 | 185.5 | 3.2 | 101.6 | 6.1 |
| 2 4 −3 | 2.3895 | 37.61 | 2 | 218.8 | 4.4 | 133.9 | 10.6 |
| 4 0 1 | 2.3831 | 37.72 | 2 | 234.8 | 5.0 | 112.6 | 7.5 |
| −4 2 1 | 2.3830 | 37.72 | 2 | 218.4 | 4.3 | 109.8 | 7.1 |
| 4 2 −3 | 2.3696 | 37.94 | 2 | 185.2 | 3.1 | 88.0 | 4.5 |
| 3 1 −7 | 2.3207 | 38.77 | 2 | 26.0 | 0.1 | 71.3 | 2.8 |
| 2 −2 6 | 2.2039 | 40.92 | 2 | 437.5 | 14.5 | 71.8 | 2.6 |
| 2 −4 4 | 2.2021 | 40.95 | 2 | 491.2 | 18.2 | 102.8 | 5.4 |
| 2 2 −8 | 2.1894 | 41.20 | 2 | 519.0 | 20.1 | 118.3 | 7.0 |
| 2 2 4 | 2.1880 | 41.23 | 2 | 451.3 | 15.2 | 76.3 | 2.9 |
| 2 4 −6 | 2.1870 | 41.25 | 2 | 527.9 | 20.7 | 113.2 | 6.4 |
| −2 4 2 | 2.1869 | 41.25 | 2 | 485.4 | 17.5 | 87.9 | 3.9 |
| 4 −2 2 | 2.1862 | 41.26 | 2 | 483.1 | 17.3 | 120.7 | 7.3 |
| −2 2 6 | 2.1841 | 41.30 | 2 | 510.0 | 19.3 | 115.3 | 6.6 |
| 2 4 0 | 2.1811 | 41.36 | 2 | 520.2 | 20.0 | 116.4 | 6.8 |
| −4 2 4 | 2.1720 | 41.54 | 2 | 516.2 | 19.5 | 129.9 | 8.4 |
| 4 2 0 | 2.1707 | 41.57 | 2 | 472.4 | 16.3 | 103.3 | 5.3 |
| 4 2 −6 | 2.1670 | 41.65 | 2 | 502.0 | 18.4 | 110.6 | 6.0 |
| 5 0 −1 | 2.0821 | 43.43 | 2 | 175.3 | 2.0 | 93.2 | 4.0 |
| 0 4 −8 | 1.9086 | 47.61 | 2 | 634.9 | 21.7 | 272.2 | 28.9 |
| 0 4 4 | 1.8948 | 47.98 | 2 | 644.1 | 22.0 | 281.7 | 30.6 |
| 4 0 4 | 1.8942 | 47.99 | 2 | 520.4 | 14.3 | 209.5 | 16.9 |
| 4 −4 0 | 1.8932 | 48.02 | 2 | 520.1 | 14.3 | 186.9 | 13.4 |
| 4 0 −8 | 1.8824 | 48.31 | 2 | 537.9 | 15.1 | 193.7 | 14.3 |
| 4 4 −4 | 1.8798 | 48.38 | 2 | 547.0 | 15.5 | 197.1 | 14.7 |
| −4 4 1 | 1.8783 | 48.42 | 2 | 167.2 | 1.4 | 90.3 | 3.1 |
| 3 0 6 | 1.8439 | 49.39 | 2 | 158.7 | 1.2 | 144.3 | 7.6 |
| 3 −5 1 | 1.8420 | 49.44 | 2 | 107.2 | 0.6 | 97.8 | 3.5 |
| 3 0 −9 | 1.8337 | 49.68 | 2 | 104.2 | 0.5 | 124.9 | 5.7 |
| 3 5 −4 | 1.8305 | 49.77 | 2 | 118.4 | 0.7 | 87.4 | 2.8 |
| 5 0 2 | 1.8301 | 49.78 | 2 | 197.8 | 1.9 | 164.8 | 9.8 |
| −5 3 1 | 1.8299 | 49.79 | 2 | 138.7 | 0.9 | 91.5 | 3.0 |
| 5 0 −7 | 1.8201 | 50.08 | 2 | 241.6 | 2.8 | 177.0 | 11.2 |
| 5 −3 0 | 1.8201 | 50.08 | 2 | 110.4 | 0.6 | 87.2 | 2.7 |
| 5 3 −4 | 1.8185 | 50.12 | 2 | 108.5 | 0.6 | 98.2 | 3.5 |
| 3 5 −3 | 1.8182 | 50.13 | 2 | 81.0 | 0.3 | 93.2 | 3.1 |
| 5 3 −3 | 1.8074 | 50.45 | 2 | 150.5 | 1.1 | 95.9 | 3.3 |
| 2 −4 7 | 1.8011 | 50.64 | 2 | 250.6 | 2.9 | 141.5 | 7.0 |
| 3 −5 3 | 1.7996 | 50.69 | 2 | 106.7 | 0.5 | 96.3 | 3.3 |
| 2 4 −9 | 1.7902 | 50.97 | 2 | 215.3 | 2.1 | 137.1 | 6.5 |
| −2 4 5 | 1.7845 | 51.15 | 2 | 200.5 | 1.8 | 118.5 | 4.9 |
| 2 4 3 | 1.7838 | 51.17 | 2 | 246.9 | 2.8 | 150.5 | 7.8 |
| 6 0 −3 | 1.7663 | 51.71 | 2 | 11.7 | 0.0 | 107.1 | 3.9 |
| 3 −2 7 | 1.7494 | 52.25 | 2 | 179.8 | 1.4 | 137.9 | 6.4 |
| 3 2 5 | 1.7388 | 52.59 | 2 | 167.0 | 1.2 | 131.1 | 5.7 |
| 5 −2 3 | 1.7376 | 52.63 | 2 | 57.0 | 0.1 | 112.5 | 4.2 |
| 3 2 −10 | 1.7368 | 52.66 | 2 | 135.1 | 0.8 | 135.4 | 6.0 |
| −3 2 8 | 1.7341 | 52.74 | 2 | 151.2 | 1.0 | 148.2 | 7.2 |
| 5 2 1 | 1.7272 | 52.97 | 2 | 61.8 | 0.2 | 115.0 | 4.3 |
| −5 2 6 | 1.7252 | 53.04 | 2 | 96.3 | 0.4 | 110.6 | 4.0 |
| 5 2 −8 | 1.7226 | 53.12 | 2 | 90.6 | 0.3 | 102.5 | 3.4 |
| 0 6 −6 | 1.7033 | 53.78 | 2 | 273.8 | 3.1 | 65.8 | 1.4 |
| 2 0 8 | 1.7030 | 53.79 | 2 | 346.4 | 4.9 | 67.0 | 1.4 |
| 2 −6 2 | 1.7005 | 53.87 | 2 | 405.1 | 6.7 | 92.7 | 2.7 |
| 2 0 −10 | 1.6965 | 54.01 | 2 | 340.8 | 4.7 | 43.9 | 0.6 |
| 0 6 0 | 1.6959 | 54.03 | 2 | 275.7 | 3.1 | 63.4 | 1.3 |
| 2 6 −4 | 1.6932 | 54.12 | 2 | 419.1 | 7.1 | 90.2 | 2.6 |
| −6 2 2 | 1.6815 | 54.53 | 2 | 284.4 | 3.2 | 8.8 | 0.0 |
| 6 0 0 | 1.6814 | 54.53 | 2 | 275.7 | 3.0 | 9.2 | 0.0 |
| 6 0 −6 | 1.6752 | 54.75 | 2 | 306.3 | 3.7 | 14.3 | 0.1 |
| 6 2 −4 | 1.6745 | 54.78 | 2 | 307.0 | 3.7 | 22.2 | 0.2 |
| 2 2 7 | 1.6191 | 56.82 | 2 | 9.4 | 0.0 | 104.5 | 3.2 |
| 2 6 −7 | 1.6175 | 56.88 | 2 | 72.7 | 0.2 | 108.4 | 3.4 |
| 2 6 −1 | 1.6130 | 57.05 | 2 | 63.2 | 0.1 | 113.9 | 3.8 |
| 3 5 −9 | 1.5946 | 57.77 | 2 | 73.8 | 0.2 | 102.0 | 3.0 |
| 4 −4 6 | 1.5556 | 59.36 | 2 | 358.0 | 4.2 | 131.5 | 4.7 |
| 4 4 −10 | 1.5417 | 59.95 | 2 | 406.8 | 5.3 | 137.5 | 5.1 |
| −4 4 6 | 1.5417 | 59.95 | 2 | 386.8 | 4.8 | 128.2 | 4.4 |
| 4 4 2 | 1.5407 | 59.99 | 2 | 390.4 | 4.9 | 148.9 | 6.0 |
| 5 −4 4 | 1.5195 | 60.92 | 2 | 147.6 | 0.7 | 118.9 | 3.7 |
| −5 4 5 | 1.5086 | 61.41 | 2 | 172.8 | 0.9 | 118.0 | 3.6 |
| 5 4 0 | 1.5057 | 61.54 | 2 | 140.2 | 0.6 | 109.4 | 3.1 |
| 5 4 −9 | 1.5052 | 61.56 | 2 | 163.3 | 0.8 | 109.7 | 3.1 |
| 2 −3 10 | 1.4825 | 62.61 | 2 | 187.3 | 1.0 | 109.6 | 3.0 |
| −7 2 4 | 1.4452 | 64.42 | 2 | 136.0 | 0.5 | 114.3 | 3.2 |
| 7 2 −6 | 1.4407 | 64.64 | 2 | 127.0 | 0.4 | 108.0 | 2.8 |
| 2 4 −12 | 1.4375 | 64.81 | 2 | 318.7 | 2.7 | 79.1 | 1.5 |
| 2 6 −10 | 1.4364 | 64.86 | 2 | 357.5 | 3.4 | 101.6 | 2.5 |
| −2 6 4 | 1.4319 | 65.09 | 2 | 348.8 | 3.2 | 106.2 | 2.7 |
| 2 6 2 | 1.4301 | 65.18 | 2 | 320.6 | 2.7 | 77.3 | 1.4 |
| 6 2 −10 | 1.4195 | 65.73 | 2 | 325.7 | 2.8 | 89.0 | 1.9 |
| 4 −5 7 | 1.3951 | 67.03 | 2 | 175.9 | 0.8 | 115.8 | 3.1 |
| 0 0 12 | 1.3459 | 69.82 | 2 | 380.3 | 3.3 | 184.4 | 7.4 |
| 0 8 −4 | 1.3434 | 69.98 | 2 | 451.0 | 4.7 | 213.0 | 9.8 |

### Limits

As a test, six supercells were drawn from the harmonic phonons' own distribution of displacements, with zero-point motion. This is the rms force that the harmonic constants miss in them, as a share of the whole, at the first of 100, 300 and 600 K where it passes 40%. A large share need not shift an element's mean frequency much.

| T (K) | All atoms of S1117 | Cl | Ca | Rb | Sr | Cd |
| --- | --- | --- | --- | --- | --- | --- |
| 100 | 28% | 27% | 23% | 47% | 22% | 27% |
| 300 | 63% | 61% | 36% | 83% | 34% | 42% |

Texture, absorption, anomalous scattering and diffuse scattering are left out. Neutrons are strongly absorbed by natural Cd, and that absorption is left out. With the force constants interpolated between the supercell's own wave vectors, S1117 has imaginary modes down to 0.13i THz, which are left out of any sum that meets them. At q = (0, 0, 1/2) in the conventional cell's reciprocal axes, interpolation gives 0.13i THz, and a supercell that holds that wave vector gives 0.20 THz. So that mode is an artefact of the interpolation. In S1117 63% of the rms force at 300 K isn't harmonic, so its values at that temperature and above are rough. For Rb in S1117 47% of the rms force isn't harmonic at 100 K, so that element's motion is rough from there. No separate long-range electric term is added to the phonons, so the splitting of longitudinal from transverse optical modes is missing at Γ and rough near it.

## Local structure and the atoms' vibrations of polymorph S1117

The phonons here are calculated in the learned interatomic potential that was used for the structure search.

Total scattering and X-ray absorption fine structure see distances between atoms, blurred by vibration. Neighbours tend to move together, so the blur is less than their separate motions would give. For two atoms joined by the unit vector d, the mean square relative displacement is σ² = d·U₁·d + d·U₂·d − 2⟨(d·u₁)(d·u₂)⟩, where U is an atom's own mean square displacement and the last term is summed over all the phonons with their phases.

### Polymorph S1117

The phonons are the learned potential's, from a supercell of 300 atoms and a mesh of 8×8×4 wave vectors. Distances are those of its static structure, with no thermal expansion.

#### Near contacts

Each row is a set of contacts that symmetry makes equal, in the first shell of its two elements. Two elements are listed if their shortest distance is within 1.25 times the larger of their nearest-neighbour distances. A shell ends at the widest gap in their distances that begins within 1.35 times the shortest. σ² is in Å². The last column is the share of the two atoms' separate motion at 300 K that their moving together removes.

| Pair | Length (Å) | In the primitive cell | σ² at 20 K | σ² at 100 K | σ² at 200 K | σ² at 300 K | σ² at 450 K | σ² at 600 K | Correlation |
| --- | --- | --- | --- | --- | --- | --- | --- | --- | --- |
| Ca–Cl | 2.648 | 1 | 0.0033 | 0.0037 | 0.0049 | 0.0065 | 0.0092 | 0.0120 | 78% |
| Ca–Cl | 2.671 | 1 | 0.0035 | 0.0039 | 0.0053 | 0.0071 | 0.0100 | 0.0131 | 76% |
| Ca–Cl | 2.683 | 1 | 0.0036 | 0.0041 | 0.0057 | 0.0077 | 0.0110 | 0.0143 | 76% |
| Ca–Cl | 2.686 | 1 | 0.0036 | 0.0040 | 0.0056 | 0.0075 | 0.0107 | 0.0140 | 74% |
| Ca–Cl | 2.687 | 1 | 0.0037 | 0.0041 | 0.0057 | 0.0077 | 0.0110 | 0.0144 | 75% |
| Ca–Cl | 2.693 | 1 | 0.0037 | 0.0041 | 0.0057 | 0.0077 | 0.0110 | 0.0143 | 74% |
| Ca–Cl | 2.701 | 1 | 0.0038 | 0.0043 | 0.0060 | 0.0081 | 0.0116 | 0.0152 | 73% |
| Ca–Cl | 2.703 | 1 | 0.0037 | 0.0042 | 0.0059 | 0.0080 | 0.0115 | 0.0150 | 74% |
| Ca–Cl | 2.706 | 1 | 0.0039 | 0.0044 | 0.0062 | 0.0085 | 0.0122 | 0.0160 | 74% |
| Ca–Cl | 2.708 | 1 | 0.0038 | 0.0044 | 0.0062 | 0.0085 | 0.0121 | 0.0159 | 72% |
| Ca–Cl | 2.709 | 1 | 0.0038 | 0.0044 | 0.0062 | 0.0085 | 0.0122 | 0.0160 | 74% |
| Ca–Cl | 2.712 | 1 | 0.0039 | 0.0044 | 0.0063 | 0.0086 | 0.0124 | 0.0162 | 70% |
| Ca–Cl | 2.717 | 1 | 0.0039 | 0.0044 | 0.0063 | 0.0086 | 0.0123 | 0.0161 | 75% |
| Ca–Cl | 2.717 | 1 | 0.0039 | 0.0045 | 0.0065 | 0.0089 | 0.0128 | 0.0167 | 72% |
| Ca–Cl | 2.718 | 1 | 0.0039 | 0.0045 | 0.0065 | 0.0089 | 0.0128 | 0.0167 | 69% |
| Ca–Cl | 2.720 | 1 | 0.0040 | 0.0046 | 0.0065 | 0.0089 | 0.0128 | 0.0168 | 74% |
| Ca–Cl | 2.720 | 1 | 0.0040 | 0.0046 | 0.0066 | 0.0090 | 0.0129 | 0.0170 | 72% |
| Ca–Cl | 2.724 | 1 | 0.0039 | 0.0045 | 0.0064 | 0.0088 | 0.0127 | 0.0166 | 72% |
| Ca–Cl | 2.727 | 1 | 0.0039 | 0.0045 | 0.0065 | 0.0089 | 0.0128 | 0.0168 | 69% |
| Ca–Cl | 2.727 | 1 | 0.0040 | 0.0046 | 0.0066 | 0.0090 | 0.0129 | 0.0170 | 74% |
| Ca–Cl | 2.736 | 1 | 0.0040 | 0.0047 | 0.0067 | 0.0092 | 0.0133 | 0.0175 | 73% |
| Ca–Cl | 2.737 | 1 | 0.0041 | 0.0047 | 0.0067 | 0.0093 | 0.0133 | 0.0175 | 71% |
| Ca–Cl | 2.757 | 1 | 0.0043 | 0.0052 | 0.0076 | 0.0106 | 0.0153 | 0.0202 | 68% |
| Ca–Cl | 2.757 | 1 | 0.0042 | 0.0050 | 0.0073 | 0.0101 | 0.0145 | 0.0191 | 68% |
| Rb–Cl | 3.161 | 1 | 0.0050 | 0.0072 | 0.0121 | 0.0175 | 0.0259 | 0.0343 | 68% |
| Rb–Cl | 3.165 | 1 | 0.0050 | 0.0072 | 0.0122 | 0.0177 | 0.0261 | 0.0346 | 70% |
| Rb–Cl | 3.181 | 1 | 0.0050 | 0.0072 | 0.0123 | 0.0177 | 0.0262 | 0.0347 | 65% |
| Rb–Cl | 3.182 | 1 | 0.0051 | 0.0074 | 0.0126 | 0.0182 | 0.0268 | 0.0356 | 64% |
| Rb–Cl | 3.226 | 1 | 0.0055 | 0.0083 | 0.0144 | 0.0209 | 0.0309 | 0.0410 | 62% |
| Rb–Cl | 3.229 | 1 | 0.0054 | 0.0083 | 0.0143 | 0.0208 | 0.0308 | 0.0409 | 61% |
| Rb–Cl | 3.231 | 1 | 0.0059 | 0.0098 | 0.0174 | 0.0255 | 0.0378 | 0.0502 | 66% |
| Rb–Cl | 3.252 | 1 | 0.0061 | 0.0101 | 0.0179 | 0.0263 | 0.0389 | 0.0517 | 64% |
| Rb–Cl | 3.255 | 1 | 0.0061 | 0.0098 | 0.0173 | 0.0253 | 0.0374 | 0.0497 | 73% |
| Rb–Cl | 3.256 | 1 | 0.0061 | 0.0101 | 0.0179 | 0.0262 | 0.0388 | 0.0515 | 71% |
| Rb–Cl | 3.261 | 1 | 0.0060 | 0.0100 | 0.0177 | 0.0258 | 0.0383 | 0.0508 | 69% |
| Rb–Cl | 3.261 | 1 | 0.0063 | 0.0103 | 0.0184 | 0.0269 | 0.0399 | 0.0530 | 69% |
| Rb–Cl | 3.269 | 1 | 0.0060 | 0.0096 | 0.0170 | 0.0248 | 0.0368 | 0.0488 | 59% |
| Rb–Cl | 3.286 | 1 | 0.0065 | 0.0111 | 0.0199 | 0.0292 | 0.0434 | 0.0576 | 58% |
| Rb–Cl | 3.286 | 1 | 0.0065 | 0.0110 | 0.0197 | 0.0289 | 0.0429 | 0.0570 | 68% |
| Rb–Cl | 3.289 | 1 | 0.0062 | 0.0103 | 0.0184 | 0.0269 | 0.0399 | 0.0530 | 62% |
| Rb–Cl | 3.290 | 1 | 0.0064 | 0.0110 | 0.0197 | 0.0289 | 0.0429 | 0.0570 | 64% |
| Rb–Cl | 3.300 | 1 | 0.0066 | 0.0113 | 0.0202 | 0.0297 | 0.0441 | 0.0586 | 57% |
| Rb–Cl | 3.300 | 1 | 0.0066 | 0.0114 | 0.0204 | 0.0300 | 0.0446 | 0.0592 | 57% |
| Rb–Cl | 3.303 | 1 | 0.0065 | 0.0112 | 0.0200 | 0.0294 | 0.0437 | 0.0580 | 60% |
| Rb–Cl | 3.308 | 1 | 0.0063 | 0.0116 | 0.0209 | 0.0306 | 0.0455 | 0.0605 | 55% |
| Rb–Cl | 3.308 | 1 | 0.0066 | 0.0114 | 0.0205 | 0.0301 | 0.0447 | 0.0594 | 66% |
| Rb–Cl | 3.313 | 1 | 0.0067 | 0.0122 | 0.0222 | 0.0326 | 0.0485 | 0.0644 | 65% |
| Rb–Cl | 3.316 | 1 | 0.0068 | 0.0121 | 0.0219 | 0.0322 | 0.0478 | 0.0636 | 59% |
| Rb–Cl | 3.324 | 1 | 0.0068 | 0.0121 | 0.0219 | 0.0321 | 0.0477 | 0.0635 | 56% |
| Rb–Cl | 3.327 | 1 | 0.0070 | 0.0126 | 0.0229 | 0.0336 | 0.0500 | 0.0665 | 61% |
| Rb–Cl | 3.328 | 1 | 0.0070 | 0.0127 | 0.0230 | 0.0339 | 0.0503 | 0.0669 | 60% |
| Rb–Cl | 3.333 | 1 | 0.0072 | 0.0132 | 0.0240 | 0.0354 | 0.0526 | 0.0700 | 62% |
| Rb–Cl | 3.338 | 1 | 0.0070 | 0.0130 | 0.0237 | 0.0349 | 0.0519 | 0.0690 | 63% |
| Rb–Cl | 3.338 | 1 | 0.0070 | 0.0128 | 0.0232 | 0.0342 | 0.0509 | 0.0676 | 62% |
| Rb–Cl | 3.339 | 1 | 0.0072 | 0.0133 | 0.0243 | 0.0357 | 0.0532 | 0.0707 | 64% |
| Rb–Cl | 3.342 | 1 | 0.0069 | 0.0135 | 0.0248 | 0.0366 | 0.0544 | 0.0724 | 62% |
| Rb–Cl | 3.347 | 1 | 0.0069 | 0.0126 | 0.0230 | 0.0338 | 0.0503 | 0.0669 | 49% |
| Rb–Cl | 3.348 | 1 | 0.0074 | 0.0139 | 0.0255 | 0.0376 | 0.0560 | 0.0744 | 61% |
| Rb–Cl | 3.354 | 1 | 0.0074 | 0.0138 | 0.0253 | 0.0372 | 0.0554 | 0.0737 | 62% |
| Rb–Cl | 3.355 | 1 | 0.0079 | 0.0165 | 0.0306 | 0.0453 | 0.0675 | 0.0898 | 48% |
| Rb–Cl | 3.359 | 1 | 0.0077 | 0.0156 | 0.0289 | 0.0427 | 0.0637 | 0.0847 | 54% |
| Rb–Cl | 3.362 | 1 | 0.0078 | 0.0159 | 0.0296 | 0.0437 | 0.0651 | 0.0865 | 57% |
| Rb–Cl | 3.366 | 1 | 0.0081 | 0.0165 | 0.0307 | 0.0454 | 0.0676 | 0.0900 | 62% |
| Rb–Cl | 3.367 | 1 | 0.0074 | 0.0140 | 0.0257 | 0.0379 | 0.0564 | 0.0750 | 47% |
| Rb–Cl | 3.369 | 1 | 0.0085 | 0.0187 | 0.0351 | 0.0520 | 0.0776 | 0.1032 | 56% |
| Rb–Cl | 3.373 | 1 | 0.0075 | 0.0153 | 0.0283 | 0.0418 | 0.0623 | 0.0829 | 40% |
| Rb–Cl | 3.379 | 1 | 0.0080 | 0.0156 | 0.0289 | 0.0426 | 0.0635 | 0.0844 | 54% |
| Rb–Cl | 3.380 | 1 | 0.0084 | 0.0168 | 0.0314 | 0.0464 | 0.0691 | 0.0919 | 63% |
| Rb–Cl | 3.380 | 1 | 0.0075 | 0.0144 | 0.0265 | 0.0390 | 0.0581 | 0.0773 | 45% |
| Rb–Cl | 3.384 | 1 | 0.0075 | 0.0142 | 0.0261 | 0.0384 | 0.0572 | 0.0761 | 51% |
| Rb–Cl | 3.394 | 1 | 0.0083 | 0.0173 | 0.0323 | 0.0477 | 0.0712 | 0.0947 | 52% |
| Rb–Cl | 3.403 | 1 | 0.0085 | 0.0180 | 0.0337 | 0.0498 | 0.0743 | 0.0989 | 51% |
| Rb–Cl | 3.407 | 1 | 0.0085 | 0.0184 | 0.0344 | 0.0509 | 0.0760 | 0.1011 | 41% |
| Rb–Cl | 3.415 | 1 | 0.0080 | 0.0161 | 0.0298 | 0.0440 | 0.0656 | 0.0872 | 49% |
| Rb–Cl | 3.421 | 1 | 0.0090 | 0.0213 | 0.0404 | 0.0599 | 0.0894 | 0.1190 | 36% |
| Rb–Cl | 3.431 | 1 | 0.0083 | 0.0171 | 0.0319 | 0.0472 | 0.0704 | 0.0937 | 36% |
| Rb–Cl | 3.433 | 1 | 0.0111 | 0.0278 | 0.0532 | 0.0792 | 0.1183 | 0.1576 | 38% |
| Rb–Cl | 3.438 | 1 | 0.0097 | 0.0226 | 0.0429 | 0.0636 | 0.0950 | 0.1265 | 32% |
| Rb–Cl | 3.467 | 1 | 0.0102 | 0.0252 | 0.0481 | 0.0715 | 0.1068 | 0.1422 | 27% |
| Rb–Cl | 3.469 | 1 | 0.0087 | 0.0187 | 0.0352 | 0.0521 | 0.0777 | 0.1033 | 33% |
| Rb–Cl | 3.470 | 1 | 0.0095 | 0.0216 | 0.0408 | 0.0606 | 0.0905 | 0.1204 | 38% |
| Rb–Cl | 3.482 | 1 | 0.0099 | 0.0236 | 0.0450 | 0.0668 | 0.0997 | 0.1327 | 27% |
| Rb–Cl | 3.483 | 1 | 0.0106 | 0.0269 | 0.0514 | 0.0765 | 0.1143 | 0.1522 | 27% |
| Rb–Cl | 3.484 | 1 | 0.0091 | 0.0204 | 0.0385 | 0.0571 | 0.0852 | 0.1134 | 31% |
| Rb–Cl | 3.487 | 1 | 0.0095 | 0.0221 | 0.0418 | 0.0621 | 0.0927 | 0.1234 | 29% |
| Rb–Cl | 3.488 | 1 | 0.0139 | 0.0421 | 0.0818 | 0.1221 | 0.1827 | 0.2434 | 50% |
| Rb–Cl | 3.492 | 1 | 0.0092 | 0.0208 | 0.0393 | 0.0582 | 0.0869 | 0.1157 | 38% |
| Rb–Cl | 3.494 | 1 | 0.0100 | 0.0241 | 0.0458 | 0.0681 | 0.1017 | 0.1353 | 25% |
| Rb–Cl | 3.499 | 1 | 0.0114 | 0.0289 | 0.0554 | 0.0824 | 0.1232 | 0.1641 | 37% |
| Rb–Cl | 3.505 | 1 | 0.0141 | 0.0426 | 0.0828 | 0.1236 | 0.1849 | 0.2463 | 24% |
| Rb–Cl | 3.511 | 1 | 0.0094 | 0.0217 | 0.0410 | 0.0608 | 0.0908 | 0.1209 | 17% |
| Rb–Cl | 3.534 | 1 | 0.0103 | 0.0249 | 0.0474 | 0.0704 | 0.1052 | 0.1400 | 25% |
| Rb–Cl | 3.538 | 1 | 0.0112 | 0.0287 | 0.0551 | 0.0820 | 0.1225 | 0.1631 | 15% |
| Rb–Cl | 3.541 | 1 | 0.0124 | 0.0345 | 0.0667 | 0.0993 | 0.1485 | 0.1978 | 15% |
| Rb–Cl | 3.545 | 1 | 0.0096 | 0.0244 | 0.0466 | 0.0692 | 0.1034 | 0.1376 | 8% |
| Rb–Cl | 3.559 | 1 | 0.0122 | 0.0335 | 0.0646 | 0.0963 | 0.1439 | 0.1917 | 13% |
| Rb–Cl | 3.597 | 1 | 0.0152 | 0.0467 | 0.0910 | 0.1359 | 0.2034 | 0.2710 | −4% |
| Rb–Cl | 3.610 | 1 | 0.0192 | 0.0654 | 0.1283 | 0.1919 | 0.2873 | 0.3829 | 2% |
| Rb–Cl | 3.613 | 1 | 0.0124 | 0.0349 | 0.0674 | 0.1004 | 0.1502 | 0.2001 | 8% |
| Rb–Cl | 3.614 | 1 | 0.0120 | 0.0326 | 0.0628 | 0.0936 | 0.1399 | 0.1864 | 3% |
| Rb–Cl | 3.623 | 1 | 0.0128 | 0.0366 | 0.0708 | 0.1055 | 0.1578 | 0.2102 | 0% |
| Rb–Cl | 3.627 | 1 | 0.0201 | 0.0711 | 0.1398 | 0.2091 | 0.3132 | 0.4173 | 27% |
| Rb–Cl | 3.639 | 1 | 0.0115 | 0.0318 | 0.0613 | 0.0912 | 0.1364 | 0.1816 | −1% |
| Rb–Cl | 3.642 | 1 | 0.0125 | 0.0348 | 0.0673 | 0.1003 | 0.1500 | 0.1997 | 3% |
| Rb–Cl | 3.660 | 1 | 0.0143 | 0.0451 | 0.0879 | 0.1312 | 0.1964 | 0.2616 | −16% |
| Rb–Cl | 3.665 | 1 | 0.0108 | 0.0279 | 0.0536 | 0.0797 | 0.1191 | 0.1585 | 15% |
| Rb–Cl | 3.718 | 1 | 0.0115 | 0.0320 | 0.0617 | 0.0918 | 0.1373 | 0.1829 | −8% |
| Rb–Cl | 3.723 | 1 | 0.0233 | 0.0854 | 0.1685 | 0.2520 | 0.3776 | 0.5033 | −22% |
| Rb–Cl | 3.724 | 1 | 0.0325 | 0.1305 | 0.2585 | 0.3871 | 0.5802 | 0.7735 | −22% |
| Rb–Cl | 3.729 | 1 | 0.0120 | 0.0329 | 0.0634 | 0.0945 | 0.1413 | 0.1882 | 7% |
| Rb–Cl | 3.731 | 1 | 0.0152 | 0.0469 | 0.0913 | 0.1364 | 0.2041 | 0.2719 | −11% |
| Rb–Cl | 3.749 | 1 | 0.0156 | 0.0496 | 0.0968 | 0.1446 | 0.2164 | 0.2884 | −20% |
| Rb–Cl | 3.757 | 1 | 0.0154 | 0.0483 | 0.0942 | 0.1406 | 0.2105 | 0.2805 | −17% |
| Rb–Cl | 3.792 | 1 | 0.0133 | 0.0402 | 0.0782 | 0.1166 | 0.1744 | 0.2323 | −12% |
| Rb–Cl | 3.799 | 1 | 0.0119 | 0.0332 | 0.0641 | 0.0955 | 0.1428 | 0.1902 | −4% |
| Rb–Cl | 3.805 | 1 | 0.0132 | 0.0395 | 0.0766 | 0.1143 | 0.1710 | 0.2277 | −9% |
| Rb–Cl | 3.830 | 1 | 0.0119 | 0.0324 | 0.0624 | 0.0929 | 0.1389 | 0.1850 | −5% |
| Rb–Cl | 3.830 | 1 | 0.0175 | 0.0580 | 0.1136 | 0.1697 | 0.2541 | 0.3386 | −25% |
| Rb–Cl | 3.841 | 1 | 0.0122 | 0.0347 | 0.0671 | 0.1001 | 0.1496 | 0.1993 | −7% |
| Rb–Cl | 3.841 | 1 | 0.0199 | 0.0693 | 0.1361 | 0.2035 | 0.3049 | 0.4063 | −31% |
| Rb–Cl | 3.845 | 1 | 0.0182 | 0.0617 | 0.1211 | 0.1809 | 0.2709 | 0.3610 | −28% |
| Rb–Cl | 3.862 | 1 | 0.0141 | 0.0439 | 0.0854 | 0.1274 | 0.1906 | 0.2539 | −12% |
| Rb–Cl | 3.879 | 1 | 0.0462 | 0.1981 | 0.3938 | 0.5900 | 0.8845 | 1.1792 | −60% |
| Rb–Cl | 3.944 | 1 | 0.0184 | 0.0638 | 0.1252 | 0.1872 | 0.2803 | 0.3736 | −21% |
| Rb–Cl | 3.952 | 1 | 0.0392 | 0.1634 | 0.3244 | 0.4860 | 0.7285 | 0.9712 | −48% |
| Rb–Cl | 3.956 | 1 | 0.0148 | 0.0468 | 0.0913 | 0.1363 | 0.2039 | 0.2717 | −17% |
| Rb–Cl | 4.032 | 1 | 0.0224 | 0.0813 | 0.1602 | 0.2397 | 0.3591 | 0.4786 | −40% |
| Rb–Cl | 4.036 | 1 | 0.0178 | 0.0607 | 0.1190 | 0.1778 | 0.2663 | 0.3548 | −29% |
| Rb–Cl | 4.126 | 1 | 0.0164 | 0.0528 | 0.1031 | 0.1541 | 0.2306 | 0.3073 | −21% |
| Rb–Cl | 4.131 | 1 | 0.0128 | 0.0385 | 0.0747 | 0.1113 | 0.1666 | 0.2219 | −11% |
| Rb–Cl | 4.134 | 1 | 0.0351 | 0.1456 | 0.2887 | 0.4325 | 0.6482 | 0.8641 | −45% |
| Rb–Cl | 4.135 | 1 | 0.0127 | 0.0382 | 0.0741 | 0.1104 | 0.1652 | 0.2201 | −11% |
| Rb–Cl | 4.158 | 1 | 0.0114 | 0.0315 | 0.0606 | 0.0902 | 0.1349 | 0.1796 | −15% |
| Sr–Cl | 2.777 | 1 | 0.0029 | 0.0033 | 0.0047 | 0.0065 | 0.0093 | 0.0121 | 83% |
| Sr–Cl | 2.782 | 1 | 0.0029 | 0.0033 | 0.0048 | 0.0065 | 0.0094 | 0.0123 | 78% |
| Sr–Cl | 2.783 | 1 | 0.0029 | 0.0034 | 0.0048 | 0.0066 | 0.0094 | 0.0124 | 80% |
| Sr–Cl | 2.791 | 1 | 0.0030 | 0.0034 | 0.0049 | 0.0068 | 0.0097 | 0.0127 | 83% |
| Sr–Cl | 2.792 | 1 | 0.0030 | 0.0035 | 0.0051 | 0.0070 | 0.0101 | 0.0132 | 83% |
| Sr–Cl | 2.798 | 1 | 0.0030 | 0.0035 | 0.0050 | 0.0068 | 0.0098 | 0.0129 | 80% |
| Sr–Cl | 2.799 | 1 | 0.0030 | 0.0035 | 0.0050 | 0.0069 | 0.0100 | 0.0131 | 81% |
| Sr–Cl | 2.803 | 1 | 0.0031 | 0.0036 | 0.0052 | 0.0071 | 0.0103 | 0.0135 | 82% |
| Sr–Cl | 2.810 | 1 | 0.0031 | 0.0036 | 0.0053 | 0.0073 | 0.0105 | 0.0138 | 80% |
| Sr–Cl | 2.822 | 1 | 0.0032 | 0.0038 | 0.0055 | 0.0077 | 0.0111 | 0.0146 | 79% |
| Sr–Cl | 2.822 | 1 | 0.0031 | 0.0037 | 0.0054 | 0.0074 | 0.0107 | 0.0141 | 78% |
| Sr–Cl | 2.825 | 1 | 0.0031 | 0.0038 | 0.0056 | 0.0077 | 0.0111 | 0.0147 | 76% |
| Sr–Cl | 2.828 | 1 | 0.0032 | 0.0038 | 0.0055 | 0.0077 | 0.0111 | 0.0146 | 76% |
| Sr–Cl | 2.828 | 1 | 0.0032 | 0.0038 | 0.0056 | 0.0077 | 0.0111 | 0.0147 | 76% |
| Sr–Cl | 2.831 | 1 | 0.0031 | 0.0037 | 0.0055 | 0.0077 | 0.0111 | 0.0146 | 74% |
| Sr–Cl | 2.834 | 1 | 0.0032 | 0.0038 | 0.0057 | 0.0079 | 0.0114 | 0.0150 | 75% |
| Sr–Cl | 2.837 | 1 | 0.0033 | 0.0040 | 0.0060 | 0.0084 | 0.0122 | 0.0161 | 75% |
| Sr–Cl | 2.843 | 1 | 0.0033 | 0.0040 | 0.0060 | 0.0083 | 0.0120 | 0.0158 | 79% |
| Sr–Cl | 2.843 | 1 | 0.0032 | 0.0040 | 0.0060 | 0.0083 | 0.0121 | 0.0159 | 74% |
| Sr–Cl | 2.844 | 1 | 0.0033 | 0.0040 | 0.0060 | 0.0084 | 0.0122 | 0.0161 | 74% |
| Sr–Cl | 2.849 | 1 | 0.0034 | 0.0041 | 0.0063 | 0.0088 | 0.0127 | 0.0168 | 75% |
| Sr–Cl | 2.868 | 1 | 0.0035 | 0.0044 | 0.0068 | 0.0096 | 0.0139 | 0.0184 | 71% |
| Sr–Cl | 2.908 | 1 | 0.0037 | 0.0049 | 0.0077 | 0.0109 | 0.0160 | 0.0211 | 72% |
| Sr–Cl | 2.912 | 1 | 0.0038 | 0.0051 | 0.0082 | 0.0116 | 0.0170 | 0.0225 | 66% |
| Cd–Cl | 2.533 | 1 | 0.0028 | 0.0033 | 0.0047 | 0.0065 | 0.0094 | 0.0123 | 79% |
| Cd–Cl | 2.536 | 1 | 0.0028 | 0.0034 | 0.0049 | 0.0068 | 0.0098 | 0.0129 | 79% |
| Cd–Cl | 2.544 | 1 | 0.0028 | 0.0034 | 0.0050 | 0.0069 | 0.0099 | 0.0130 | 76% |
| Cd–Cl | 2.560 | 1 | 0.0029 | 0.0036 | 0.0054 | 0.0074 | 0.0108 | 0.0142 | 76% |
| Cd–Cl | 2.573 | 1 | 0.0030 | 0.0037 | 0.0057 | 0.0079 | 0.0114 | 0.0151 | 74% |
| Cd–Cl | 2.577 | 1 | 0.0031 | 0.0039 | 0.0059 | 0.0083 | 0.0120 | 0.0158 | 76% |
| Cd–Cl | 2.581 | 1 | 0.0031 | 0.0040 | 0.0061 | 0.0086 | 0.0125 | 0.0164 | 74% |
| Cd–Cl | 2.601 | 1 | 0.0033 | 0.0042 | 0.0064 | 0.0091 | 0.0132 | 0.0174 | 73% |
| Cd–Cl | 2.602 | 1 | 0.0033 | 0.0042 | 0.0066 | 0.0092 | 0.0135 | 0.0177 | 71% |
| Cd–Cl | 2.618 | 1 | 0.0033 | 0.0043 | 0.0067 | 0.0094 | 0.0137 | 0.0181 | 67% |
| Cd–Cl | 2.624 | 1 | 0.0035 | 0.0046 | 0.0073 | 0.0104 | 0.0152 | 0.0200 | 70% |
| Cd–Cl | 2.628 | 1 | 0.0034 | 0.0045 | 0.0071 | 0.0100 | 0.0146 | 0.0192 | 67% |
| Cd–Cl | 2.629 | 1 | 0.0034 | 0.0046 | 0.0072 | 0.0102 | 0.0149 | 0.0197 | 71% |
| Cd–Cl | 2.629 | 1 | 0.0034 | 0.0046 | 0.0072 | 0.0102 | 0.0149 | 0.0197 | 66% |
| Cd–Cl | 2.638 | 1 | 0.0034 | 0.0046 | 0.0074 | 0.0104 | 0.0153 | 0.0202 | 63% |
| Cd–Cl | 2.646 | 1 | 0.0038 | 0.0053 | 0.0086 | 0.0123 | 0.0180 | 0.0239 | 65% |
| Cd–Cl | 2.652 | 1 | 0.0038 | 0.0054 | 0.0088 | 0.0127 | 0.0186 | 0.0246 | 63% |
| Cd–Cl | 2.661 | 1 | 0.0040 | 0.0059 | 0.0098 | 0.0141 | 0.0208 | 0.0275 | 60% |
| Cd–Cl | 2.664 | 1 | 0.0040 | 0.0058 | 0.0096 | 0.0139 | 0.0204 | 0.0270 | 60% |
| Cd–Cl | 2.667 | 1 | 0.0040 | 0.0059 | 0.0098 | 0.0141 | 0.0207 | 0.0274 | 59% |
| Cd–Cl | 2.671 | 1 | 0.0040 | 0.0059 | 0.0099 | 0.0142 | 0.0209 | 0.0276 | 58% |
| Cd–Cl | 2.677 | 1 | 0.0041 | 0.0063 | 0.0106 | 0.0153 | 0.0225 | 0.0298 | 57% |
| Cd–Cl | 2.697 | 1 | 0.0043 | 0.0068 | 0.0116 | 0.0169 | 0.0249 | 0.0330 | 54% |
| Cd–Cl | 2.748 | 1 | 0.0045 | 0.0072 | 0.0124 | 0.0179 | 0.0265 | 0.0351 | 50% |

Where a shell is narrow, a measurement sees its thermal σ² and the static variance of its lengths added together. By kind, and split at any gap of over 0.2 Å, these are:

| Pair | Contacts in the primitive cell | Mean length (Å) | Static variance (Å²) | Thermal σ² at 20 K (Å²) | At 300 K | Range of lengths (Å) | Range of σ² at 300 K |
| --- | --- | --- | --- | --- | --- | --- | --- |
| Ca–Cl | 24 | 2.711 | 0.0006 | 0.0038 | 0.0085 | 2.648 to 2.757 | 0.0065 to 0.0106 |
| Rb–Cl | 109 | 3.521 | 0.0625 | 0.0112 | 0.0890 | 3.161 to 4.158 | 0.0175 to 0.5900 |
| Sr–Cl | 24 | 2.826 | 0.0012 | 0.0032 | 0.0079 | 2.777 to 2.912 | 0.0065 to 0.0116 |
| Cd–Cl | 24 | 2.623 | 0.0028 | 0.0035 | 0.0109 | 2.533 to 2.748 | 0.0065 to 0.0179 |

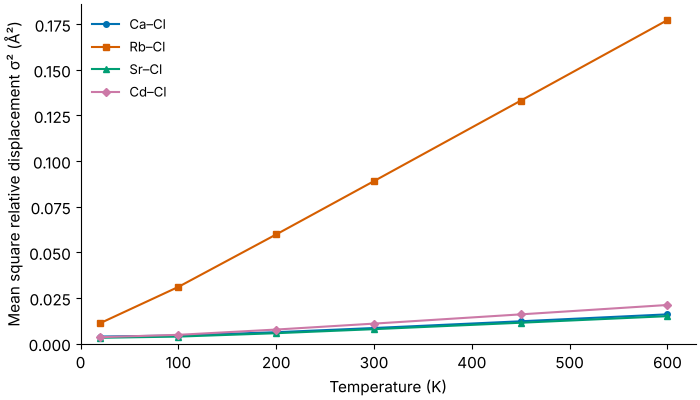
The mean σ² of each kind of near contact in S1117. A stiff bond has a small value that rises slowly.

#### Pair distribution

Every pair within 13.5 Å adds a Gaussian of variance σ² at its distance. With ρᵢⱼ(r) the pairs of two elements per Å and per atom, each counted from both of its atoms, ρ the atoms per Å³ and w an element's weight, G(r) = Σ wᵢ·wⱼ·ρᵢⱼ(r)/(⟨w⟩²·r) − 4πr·ρ. Here ρ = 1/29.577. For X-rays w is taken as the atomic number, and for neutrons it is the natural element's scattering length in pymatgen's table. At 300 K, in 1/Å²:

| r (Å) | X-rays | neutrons |
| --- | --- | --- |
| 1.20 | −0.51 | −0.51 |
| 1.30 | −0.55 | −0.55 |
| 1.40 | −0.59 | −0.59 |
| 1.50 | −0.64 | −0.64 |
| 1.60 | −0.68 | −0.68 |
| 1.70 | −0.72 | −0.72 |
| 1.80 | −0.76 | −0.76 |
| 1.90 | −0.81 | −0.81 |
| 2.00 | −0.85 | −0.85 |
| 2.10 | −0.89 | −0.89 |
| 2.20 | −0.93 | −0.93 |
| 2.30 | −0.96 | −0.97 |
| 2.40 | −0.80 | −0.90 |
| 2.50 | −0.06 | −0.51 |
| 2.60 | 0.79 | 0.14 |
| 2.70 | 1.13 | 0.72 |
| 2.80 | 0.95 | 0.74 |
| 2.90 | 0.00 | −0.10 |
| 3.00 | −0.58 | −0.62 |
| 3.10 | −0.40 | −0.43 |
| 3.20 | −0.01 | −0.03 |
| 3.30 | 0.20 | 0.27 |
| 3.40 | 0.20 | 0.52 |
| 3.50 | 0.15 | 0.91 |
| 3.60 | 0.15 | 1.47 |
| 3.70 | 0.15 | 1.92 |
| 3.80 | 0.08 | 1.94 |
| 3.90 | −0.04 | 1.51 |
| 4.00 | −0.12 | 0.87 |
| 4.10 | −0.06 | 0.27 |
| 4.20 | 0.10 | −0.15 |
| 4.30 | 0.27 | −0.43 |
| 4.40 | 0.40 | −0.62 |
| 4.50 | 0.44 | −0.75 |
| 4.60 | 0.34 | −0.87 |
| 4.70 | 0.13 | −0.98 |
| 4.80 | −0.13 | −1.07 |
| 4.90 | −0.31 | −1.11 |
| 5.00 | −0.25 | −1.01 |
| 5.10 | 0.12 | −0.78 |
| 5.20 | 0.61 | −0.47 |
| 5.30 | 0.76 | −0.20 |
| 5.40 | 0.47 | −0.07 |
| 5.50 | 0.03 | −0.07 |
| 5.60 | −0.25 | −0.08 |
| 5.70 | −0.33 | −0.06 |
| 5.80 | −0.27 | 0.02 |
| 5.90 | −0.10 | 0.22 |
| 6.00 | 0.12 | 0.50 |
| 6.10 | 0.30 | 0.75 |
| 6.20 | 0.37 | 0.90 |
| 6.30 | 0.31 | 0.92 |
| 6.40 | 0.13 | 0.81 |
| 6.50 | −0.11 | 0.60 |
| 6.60 | −0.36 | 0.33 |
| 6.70 | −0.61 | 0.04 |
| 6.80 | −0.83 | −0.24 |
| 6.90 | −0.99 | −0.46 |
| 7.00 | −1.05 | −0.56 |
| 7.10 | −0.94 | −0.50 |
| 7.20 | −0.57 | −0.25 |
| 7.30 | 0.02 | 0.12 |
| 7.40 | 0.59 | 0.47 |
| 7.50 | 0.79 | 0.64 |
| 7.60 | 0.58 | 0.56 |
| 7.70 | 0.20 | 0.36 |
| 7.80 | −0.06 | 0.14 |
| 7.90 | −0.19 | −0.05 |
| 8.00 | −0.28 | −0.24 |

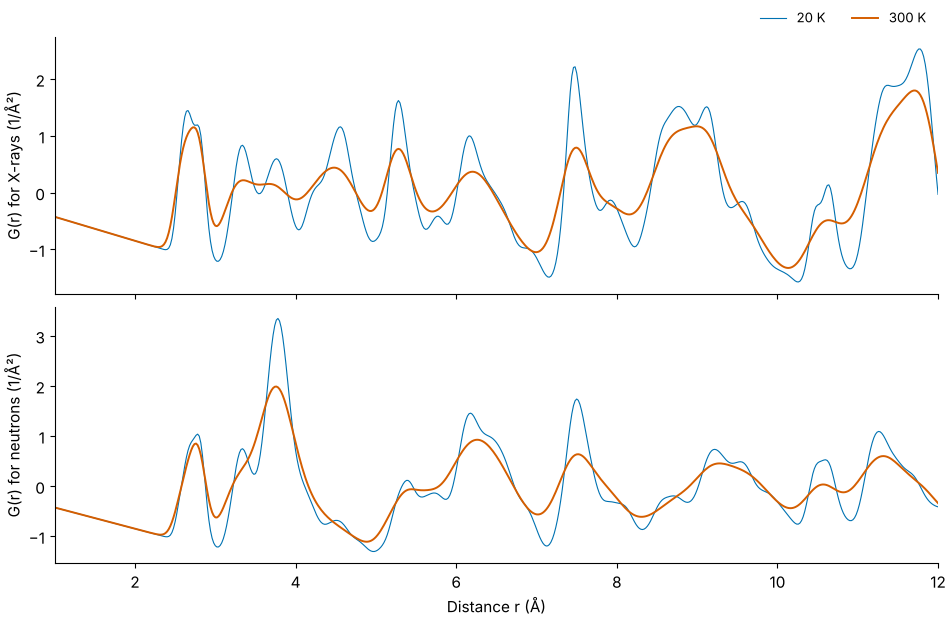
The reduced pair distribution function of S1117 at 20 and 300 K, weighted for X-rays and for neutrons. The peaks' widths come from harmonic vibration alone, with no instrument's blur.

#### Kinetic energies and isotopes

An atom's kinetic energy K is half of its share of every mode's energy, and its mean force constant is its mass times its mean square angular frequency. K exceeds the classical 3kT/2 by an amount that, when hot, goes as the force constant over the mass, so among one element's sites the stiffest draws the heavy isotopes most. Modes too soft to count elsewhere are given their classical energy here. For a nominal isotope one unit heavier than the element's mean mass m, whether or not it has one, ln β = (K/kT − 3/2)/(m + 1), to first order in the mass. For the first site below at 300 K that is (40.505/25.852 − 1.5)/(35.45 + 1) = 1.83×10⁻³. Between two phases at equilibrium the difference of their 1000 ln β is the vibrational part of the fractionation, per thousand. In the heaviest elements the nucleus's size matters more.

| Element | Atoms | Nearest neighbour (Å) | K at 20 K (meV) | K at 300 K | K at 600 K | Force constant (N/m) | 1000 ln β at 300 K | At 600 K |
| --- | --- | --- | --- | --- | --- | --- | --- | --- |
| Cl | 1 | 2.602 | 13.164 | 40.505 | 78.429 | 49 | 1.83 | 0.46 |
| Cl | 1 | 2.748 | 12.663 | 40.346 | 78.348 | 45 | 1.66 | 0.42 |
| Cl | 1 | 2.686 | 12.875 | 40.608 | 78.484 | 52 | 1.94 | 0.49 |
| Cl | 1 | 2.828 | 12.747 | 40.519 | 78.438 | 50 | 1.85 | 0.47 |
| Cl | 1 | 2.724 | 13.159 | 40.558 | 78.457 | 51 | 1.89 | 0.48 |
| Cl | 1 | 2.720 | 12.979 | 40.492 | 78.423 | 49 | 1.82 | 0.46 |
| Cl | 1 | 2.717 | 12.097 | 40.376 | 78.365 | 46 | 1.70 | 0.43 |
| Cl | 1 | 2.798 | 13.495 | 40.727 | 78.544 | 56 | 2.07 | 0.52 |
| Cl | 1 | 2.648 | 12.775 | 40.741 | 78.555 | 56 | 2.08 | 0.53 |
| Cl | 1 | 2.624 | 13.234 | 40.543 | 78.449 | 50 | 1.87 | 0.47 |
| Cl | 1 | 2.560 | 13.045 | 40.644 | 78.502 | 53 | 1.98 | 0.50 |
| Cl | 1 | 2.783 | 13.342 | 40.729 | 78.546 | 56 | 2.07 | 0.53 |
| Cl | 1 | 2.727 | 12.293 | 40.377 | 78.365 | 46 | 1.70 | 0.43 |
| Cl | 1 | 2.683 | 12.506 | 40.503 | 78.431 | 49 | 1.83 | 0.46 |
| Cl | 1 | 2.646 | 13.025 | 40.478 | 78.416 | 48 | 1.80 | 0.46 |
| Cl | 1 | 2.573 | 12.866 | 40.611 | 78.486 | 53 | 1.95 | 0.49 |
| Cl | 1 | 2.628 | 12.870 | 40.510 | 78.433 | 50 | 1.84 | 0.47 |
| Cl | 1 | 2.671 | 12.121 | 40.277 | 78.314 | 43 | 1.59 | 0.40 |
| Cl | 1 | 2.581 | 12.850 | 40.567 | 78.463 | 51 | 1.90 | 0.48 |
| Cl | 1 | 2.687 | 12.740 | 40.569 | 78.465 | 51 | 1.90 | 0.48 |
| Cl | 1 | 2.618 | 12.420 | 40.470 | 78.413 | 48 | 1.80 | 0.45 |
| Cl | 1 | 2.693 | 12.548 | 40.568 | 78.464 | 51 | 1.90 | 0.48 |
| Cl | 1 | 2.703 | 12.516 | 40.498 | 78.428 | 49 | 1.83 | 0.46 |
| Cl | 1 | 2.671 | 12.359 | 40.543 | 78.452 | 51 | 1.87 | 0.48 |
| Cl | 1 | 2.661 | 12.040 | 40.250 | 78.299 | 42 | 1.56 | 0.39 |
| Cl | 1 | 2.536 | 12.749 | 40.579 | 78.469 | 52 | 1.91 | 0.48 |
| Cl | 1 | 2.577 | 12.462 | 40.481 | 78.419 | 49 | 1.81 | 0.46 |
| Cl | 1 | 2.544 | 13.211 | 40.706 | 78.535 | 55 | 2.05 | 0.52 |
| Cl | 1 | 2.777 | 12.981 | 40.713 | 78.538 | 55 | 2.05 | 0.52 |
| Cl | 1 | 2.601 | 12.568 | 40.483 | 78.419 | 49 | 1.81 | 0.46 |
| Cl | 1 | 2.629 | 12.344 | 40.441 | 78.399 | 48 | 1.77 | 0.45 |
| Cl | 1 | 2.629 | 13.251 | 40.594 | 78.476 | 52 | 1.93 | 0.49 |
| Cl | 1 | 2.791 | 12.700 | 40.589 | 78.475 | 52 | 1.92 | 0.49 |
| Cl | 1 | 2.664 | 12.547 | 40.351 | 78.350 | 45 | 1.67 | 0.42 |
| Cl | 1 | 2.533 | 13.155 | 40.741 | 78.553 | 56 | 2.08 | 0.53 |
| Cl | 1 | 2.638 | 12.493 | 40.448 | 78.402 | 48 | 1.77 | 0.45 |
| Ca | 1 | 2.686 | 18.126 | 41.911 | 79.148 | 102 | 2.95 | 0.75 |
| Ca | 1 | 2.701 | 18.314 | 41.963 | 79.175 | 103 | 3.00 | 0.76 |
| Ca | 1 | 2.648 | 18.788 | 42.154 | 79.275 | 110 | 3.18 | 0.81 |
| Ca | 1 | 2.683 | 18.433 | 41.972 | 79.179 | 104 | 3.01 | 0.76 |
| Rb | 1 | 3.161 | 7.302 | 39.322 | 77.829 | 37 | 0.24 | 0.06 |
| Rb | 1 | 3.255 | 5.802 | 39.109 | 77.722 | 23 | 0.15 | 0.04 |
| Rb | 1 | 3.339 | 5.350 | 39.049 | 77.692 | 18 | 0.12 | 0.03 |
| Rb | 1 | 3.303 | 5.748 | 39.085 | 77.710 | 21 | 0.14 | 0.03 |
| Rb | 1 | 3.226 | 6.413 | 39.182 | 77.759 | 28 | 0.18 | 0.05 |
| Rb | 1 | 3.256 | 5.941 | 39.124 | 77.729 | 24 | 0.15 | 0.04 |
| Rb | 1 | 3.327 | 5.578 | 39.065 | 77.700 | 20 | 0.13 | 0.03 |
| Rb | 1 | 3.286 | 6.218 | 39.135 | 77.735 | 24 | 0.16 | 0.04 |
| Rb | 1 | 3.165 | 6.400 | 39.183 | 77.759 | 28 | 0.18 | 0.05 |
| Rb | 1 | 3.231 | 6.264 | 39.163 | 77.749 | 26 | 0.17 | 0.04 |
| Rb | 1 | 3.338 | 5.565 | 39.066 | 77.700 | 20 | 0.13 | 0.03 |
| Rb | 1 | 3.290 | 5.844 | 39.100 | 77.717 | 22 | 0.14 | 0.04 |
| Sr | 1 | 2.783 | 12.204 | 40.364 | 78.358 | 112 | 0.69 | 0.18 |
| Sr | 1 | 2.791 | 12.146 | 40.322 | 78.336 | 109 | 0.67 | 0.17 |
| Sr | 1 | 2.782 | 12.402 | 40.403 | 78.378 | 115 | 0.71 | 0.18 |
| Sr | 1 | 2.777 | 12.086 | 40.310 | 78.331 | 108 | 0.67 | 0.17 |
| Cd | 1 | 2.536 | 9.573 | 39.744 | 78.043 | 87 | 0.33 | 0.08 |
| Cd | 1 | 2.533 | 9.760 | 39.808 | 78.076 | 93 | 0.35 | 0.09 |
| Cd | 1 | 2.577 | 9.570 | 39.752 | 78.047 | 88 | 0.33 | 0.08 |
| Cd | 1 | 2.560 | 9.796 | 39.790 | 78.066 | 91 | 0.35 | 0.09 |

### Limits

As a test, six supercells were drawn from the harmonic phonons' own distribution of displacements, with zero-point motion. This is the rms force that the harmonic constants miss in them, as a share of the whole, at the first of 100, 300 and 600 K where it passes 40%. A large share need not shift an element's mean frequency much.

| T (K) | All atoms of S1117 | Cl | Ca | Rb | Sr | Cd |
| --- | --- | --- | --- | --- | --- | --- |
| 100 | 28% | 27% | 23% | 47% | 22% | 27% |
| 300 | 63% | 61% | 36% | 83% | 34% | 42% |

The motion is harmonic, so the peaks are symmetric. These values have no error bar of their own. With the force constants interpolated between the supercell's own wave vectors, S1117 has imaginary modes down to 0.13i THz, which are left out of any sum that meets them. At q = (0, 0, 1/2) in the conventional cell's reciprocal axes, interpolation gives 0.13i THz, and a supercell that holds that wave vector gives 0.20 THz. So that mode is an artefact of the interpolation. In S1117 63% of the rms force at 300 K isn't harmonic, so its values at that temperature and above are rough. For Rb in S1117 47% of the rms force isn't harmonic at 100 K, so that element's motion is rough from there. No separate long-range electric term is added to the phonons, so the splitting of longitudinal from transverse optical modes is missing at Γ and rough near it. The Rb–Cl shell has no clear end, as the next distance after 4.158 Å is 4.271 Å. Neutrons are strongly absorbed by natural Cd, and that absorption is left out.
